# Simulated properties of RbMgAuBr4, polymorph S10

The nominal charges in RbMgAuBr4 are Rb +1, Mg +2, Au +1 and Br -1. A structure search gave the polymorphs and their orderings their names. “The learned potential” is the interatomic potential of that search. These logs supplement a report on the compound, whose other calculations supply the inputs that aren't derived here.

S10, an ordered state, as relaxed in r²SCAN+rVV10 with no U, in fractional coordinates:
P-1; a 6.659, b 7.269, c 9.489, α 73.9, β 77.3, γ 86.8
Rb 2i 0.018 0.359 0.303
Mg 2i 0.725 0.918 0.091
Au 1f 0.500 0.000 0.500
Au 1h 0.500 0.500 0.500
Br 2i 0.537 0.559 0.232
Br 2i 0.173 0.097 0.632
Br 2i 0.074 0.752 0.017
Br 2i 0.622 0.916 0.840
Rb has 7 Br at 3.32–3.68 Å; Mg has 6 Br at 2.58–2.83 Å; Au has 2 Br at 2.42–2.43 Å.
By those neighbours, the Rb polyhedra share corners and edges with one another and form sheets; the Mg polyhedra share edges with one another and form chains; no two Au share an anion. All the bonds between cations and anions together form a three-dimensional network.

A calculation below may use another cell or other axes, or relax the structure again.

## Thermal expansion and heat capacity of polymorph S10

The phonons here are calculated in the learned interatomic potential that was used for the structure search.

A harmonic crystal doesn't expand. A real one does because its frequencies change with strain, so that straining it can lower the phonons' free energy at the cost of some elastic energy. Two routes are taken. The first expands to first order about the static structure, which gives every direction. The second finds the least of the free energy over several volumes, which also gives the bulk modulus against temperature, but it keeps the static shape of the cell at each volume. Neither includes the change of frequency that the phonons' own amplitudes bring.

### Polymorph S10

The structure (P-1, 14 atoms) was taken from DFT and relaxed again in the learned potential, since phonons need a structure at rest in the forces that are used. Its volume went from 30.748 to 30.888 Å³ per atom, a change of 0.5%, and the furthest that an atom moved within the cell was 0.108 Å. The conventional cell is then a = 6.630, b = 7.368 and c = 9.482 Å, with α = 72.9°, β = 77.7° and γ = 87.2°.

The force constants come from moving each of the 14 atoms of the primitive cell by ±0.02 Å along three axes, in a supercell of 182 atoms whose shortest repeat is 18.2 Å. On a mesh of 12×12×8 wave vectors, which avoids Γ, the frequencies reach 9.29 THz and average 3.38 THz. The lowest is 0.10 THz, so none is imaginary.

The mesh's modes are spread as follows, per atom of the crystal. Each mode is divided among the elements by their shares of its kinetic energy.

| Frequency (THz) | All | Mg | Br | Rb | Au |
| --- | --- | --- | --- | --- | --- |
| 0.00 to 0.31 | 0.0060 | 0.0002 | 0.0030 | 0.0008 | 0.0019 |
| 0.31 to 0.62 | 0.1225 | 0.0020 | 0.0518 | 0.0095 | 0.0592 |
| 0.62 to 0.93 | 0.1456 | 0.0023 | 0.0599 | 0.0133 | 0.0701 |
| 0.93 to 1.24 | 0.1915 | 0.0029 | 0.0716 | 0.0238 | 0.0932 |
| 1.24 to 1.55 | 0.2424 | 0.0040 | 0.1007 | 0.0650 | 0.0728 |
| 1.55 to 1.86 | 0.2191 | 0.0045 | 0.0977 | 0.0872 | 0.0298 |
| 1.86 to 2.17 | 0.1933 | 0.0056 | 0.1020 | 0.0760 | 0.0098 |
| 2.17 to 2.48 | 0.2173 | 0.0060 | 0.1539 | 0.0478 | 0.0097 |
| 2.48 to 2.79 | 0.2329 | 0.0051 | 0.1833 | 0.0344 | 0.0100 |
| 2.79 to 3.10 | 0.2366 | 0.0079 | 0.1907 | 0.0310 | 0.0070 |
| 3.10 to 3.41 | 0.1928 | 0.0107 | 0.1596 | 0.0191 | 0.0034 |
| 3.41 to 3.72 | 0.0827 | 0.0039 | 0.0687 | 0.0095 | 0.0006 |
| 3.72 to 4.03 | 0.0433 | 0.0024 | 0.0366 | 0.0041 | 0.0001 |
| 4.03 to 4.34 | 0.0169 | 0.0011 | 0.0143 | 0.0014 | 0.0000 |
| 4.34 to 4.65 | 0.1156 | 0.0062 | 0.1054 | 0.0038 | 0.0002 |
| 4.65 to 4.96 | 0.0273 | 0.0007 | 0.0255 | 0.0010 | 0.0001 |
| 5.58 to 5.89 | 0.0681 | 0.0065 | 0.0615 | 0.0000 | 0.0000 |
| 5.89 to 6.20 | 0.1194 | 0.0534 | 0.0656 | 0.0001 | 0.0003 |
| 6.20 to 6.51 | 0.1159 | 0.0690 | 0.0461 | 0.0002 | 0.0007 |
| 6.51 to 6.82 | 0.0743 | 0.0598 | 0.0132 | 0.0002 | 0.0011 |
| 6.82 to 7.13 | 0.0453 | 0.0343 | 0.0090 | 0.0002 | 0.0017 |
| 7.13 to 7.44 | 0.0770 | 0.0103 | 0.0390 | 0.0001 | 0.0276 |
| 7.44 to 7.75 | 0.0714 | 0.0029 | 0.0395 | 0.0000 | 0.0290 |
| 8.67 to 8.98 | 0.0872 | 0.0779 | 0.0091 | 0.0001 | 0.0001 |
| 8.98 to 9.29 | 0.0557 | 0.0491 | 0.0064 | 0.0001 | 0.0001 |

#### Heat capacity and entropy

With x = hν/kT, a mode adds k·x²eˣ/(eˣ − 1)² to the heat capacity, k[x/(eˣ − 1) − ln(1 − e⁻ˣ)] to the entropy, and hν/2 + kT ln(1 − e⁻ˣ) to the free energy. These are averaged over the mesh, and given per atom. The mean square frequency is 16.86 THz², which corresponds to a Debye temperature of (h/k)·√(5⟨ν²⟩/3) = 254 K.

| T (K) | Free energy (meV) | Energy (meV) | Entropy (k) | Cv (k) | Cv (J/(g K)) |
| --- | --- | --- | --- | --- | --- |
| 0 | 20.99 | 20.99 | 0.0000 | 0.0000 | 0.0000 |
| 30 | 20.40 | 22.07 | 0.6485 | 1.0108 | 0.0939 |
| 40 | 19.69 | 23.09 | 0.9871 | 1.3453 | 0.1250 |
| 50 | 18.70 | 24.37 | 1.3167 | 1.6085 | 0.1495 |
| 75 | 15.04 | 28.37 | 2.0629 | 2.0650 | 0.1919 |
| 100 | 9.89 | 33.14 | 2.6987 | 2.3473 | 0.2181 |
| 125 | 3.47 | 38.41 | 3.2434 | 2.5277 | 0.2349 |
| 150 | −4.03 | 43.99 | 3.7154 | 2.6465 | 0.2459 |
| 200 | −21.80 | 55.73 | 4.4979 | 2.7842 | 0.2587 |
| 250 | −42.58 | 67.89 | 5.1277 | 2.8562 | 0.2654 |
| 300 | −65.83 | 80.29 | 5.6525 | 2.8978 | 0.2693 |
| 350 | −91.18 | 92.84 | 6.1013 | 2.9239 | 0.2717 |
| 400 | −118.33 | 105.48 | 6.4929 | 2.9412 | 0.2733 |
| 450 | −147.07 | 118.18 | 6.8401 | 2.9532 | 0.2744 |
| 500 | −177.22 | 130.92 | 7.1517 | 2.9619 | 0.2752 |
| 600 | −241.25 | 156.50 | 7.6928 | 2.9734 | 0.2763 |
| 700 | −309.57 | 182.16 | 8.1517 | 2.9804 | 0.2769 |
| 800 | −381.57 | 207.86 | 8.5500 | 2.9849 | 0.2774 |
| 900 | −456.79 | 233.60 | 8.9018 | 2.9881 | 0.2777 |
| 1000 | −534.88 | 259.36 | 9.2167 | 2.9903 | 0.2779 |

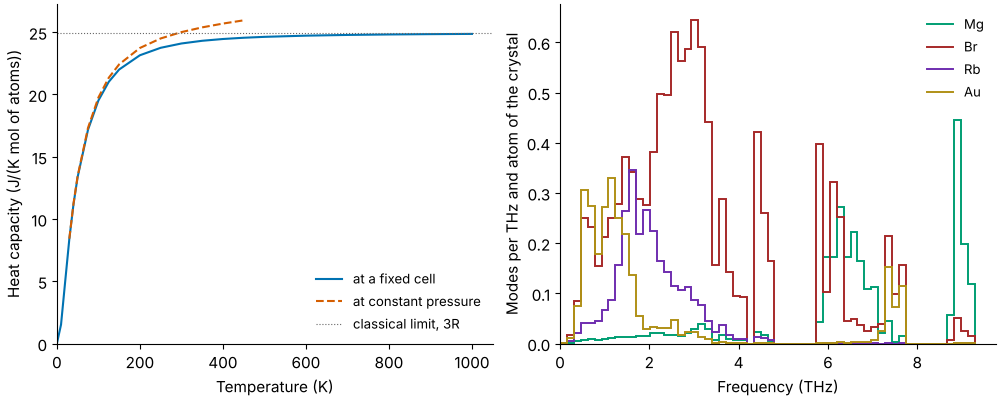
The lattice's heat capacity in S10 (left), and the density of the phonons from which it comes, divided among the elements by their shares of each mode's kinetic energy (right). The curve at constant pressure ends before the strain from warming passes 1.7% in the mean or 3% in one direction.

#### Stiffness

The cell was strained by ±0.6% in each of the six Voigt directions, with shears as engineering strains, and its atoms were relaxed each time. x, y and z are the Cartesian axes in which the conventional cell's unit vectors are a = (1.000, 0.000, 0.000), b = (0.049, 0.999, 0.000), c = (0.213, 0.285, 0.935). Stresses are in GPa, and positive in tension.

| Strain | xx | yy | zz | yz | xz | xy | Energy (meV/atom) | Largest shift (Å) |
| --- | --- | --- | --- | --- | --- | --- | --- | --- |
| +xx | 0.177 | 0.048 | 0.057 | −0.011 | 0.000 | −0.005 | 0.104 | 0.011 |
| −xx | −0.186 | −0.050 | −0.060 | 0.011 | 0.001 | 0.005 | 0.107 | 0.011 |
| +yy | 0.048 | 0.097 | 0.057 | −0.019 | 0.006 | 0.015 | 0.057 | 0.015 |
| −yy | −0.049 | −0.100 | −0.059 | 0.020 | −0.007 | −0.017 | 0.058 | 0.015 |
| +zz | 0.057 | 0.057 | 0.174 | −0.011 | 0.018 | −0.001 | 0.101 | 0.015 |
| −zz | −0.061 | −0.061 | −0.189 | 0.010 | −0.023 | 0.001 | 0.107 | 0.015 |
| +yz | −0.011 | −0.020 | −0.012 | 0.045 | −0.009 | −0.008 | 0.026 | 0.009 |
| −yz | 0.011 | 0.019 | 0.011 | −0.045 | 0.009 | 0.008 | 0.026 | 0.009 |
| +xz | −0.001 | 0.006 | 0.019 | −0.009 | 0.048 | 0.001 | 0.028 | 0.010 |
| −xz | −0.001 | −0.007 | −0.020 | 0.009 | −0.048 | −0.001 | 0.028 | 0.010 |
| +xy | −0.006 | 0.015 | −0.002 | −0.008 | 0.001 | 0.050 | 0.029 | 0.008 |
| −xy | 0.004 | −0.016 | 0.001 | 0.008 | −0.002 | −0.050 | 0.029 | 0.008 |

Each column of the stiffness is the difference between two such stresses over 0.012. So C₁₁ = (0.177 − (−0.186))/0.012 = 30.3 GPa. Making the matrix symmetric and giving it the relaxed structure's symmetry changes no entry by more than 0.2 GPa.

| C (GPa) | xx | yy | zz | yz | xz | xy |
| --- | --- | --- | --- | --- | --- | --- |
| xx | 30.3 | 8.1 | 9.8 | −1.8 | 0.0 | −0.8 |
| yy | 8.1 | 16.5 | 9.8 | −3.2 | 1.1 | 2.6 |
| zz | 9.8 | 9.8 | 30.2 | −1.8 | 3.3 | −0.2 |
| yz | −1.8 | −3.2 | −1.8 | 7.5 | −1.5 | −1.4 |
| xz | 0.0 | 1.1 | 3.3 | −1.5 | 8.0 | 0.2 |
| xy | −0.8 | 2.6 | −0.2 | −1.4 | 0.2 | 8.3 |

Its least eigenvalue is 5.5 GPa, so it resists every strain. Its inverse is the compliance S, and one over the sum of S's upper left nine entries is the static bulk modulus under even pressure, 12.3 GPa.

#### Grüneisen parameters

The force constants were calculated again in each of the twelve strained cells. A mode with eigenvector e and angular frequency ω then has γᵢ = −⟨e|∂D/∂εᵢ|e⟩/(2ω²) = −∂ln ω/∂εᵢ, where D is the dynamical matrix, and its volume parameter is the mean of γ along x, y and z. The optical modes at Γ are these. Modes within 0.005 THz share their mean. No separate long-range electric term is added to the phonons, so the splitting of longitudinal from transverse optical modes is missing at Γ and rough near it.

| Mode | THz | Mostly | γ xx | γ yy | γ zz | γ volume |
| --- | --- | --- | --- | --- | --- | --- |
| 4 | 0.63 | Au 67% | 0.60 | −0.42 | −0.76 | −0.19 |
| 5 | 0.91 | Br 47% | 2.22 | 1.22 | 0.62 | 1.36 |
| 6 | 0.98 | Br 59% | 1.63 | 0.89 | 1.71 | 1.41 |
| 7 | 1.19 | Au 76% | 1.47 | 0.75 | 0.32 | 0.85 |
| 8 | 1.40 | Au 45% | 1.51 | 0.50 | 0.81 | 0.94 |
| 9 | 1.44 | Br 63% | 1.46 | 0.59 | 1.65 | 1.24 |
| 10 | 1.49 | Au 65% | 2.21 | 1.08 | 3.40 | 2.23 |
| 11 | 1.62 | Au 53% | 2.01 | 1.69 | 0.54 | 1.41 |
| 12 | 1.67 | Rb 51% | 1.77 | 1.18 | 2.69 | 1.88 |
| 13 | 1.81 | Br 68% | 1.69 | 1.50 | 0.19 | 1.12 |
| 14 | 1.94 | Br 51% | 0.94 | 0.58 | 2.13 | 1.22 |
| 15 | 2.15 | Br 63% | 2.20 | 1.27 | 4.00 | 2.49 |
| 16 | 2.18 | Br 73% | 2.87 | 2.00 | 0.95 | 1.94 |
| 17 | 2.21 | Br 71% | 3.07 | 2.15 | 0.62 | 1.95 |
| 18 | 2.35 | Br 61% | 1.30 | 0.25 | 1.34 | 0.96 |
| 19 | 2.45 | Br 60% | 1.19 | 2.12 | 1.67 | 1.66 |
| 20 | 2.57 | Br 76% | 1.75 | 1.28 | 1.04 | 1.36 |
| 21 | 2.72 | Br 86% | 0.96 | 1.56 | 1.10 | 1.20 |
| 22 | 2.80 | Br 82% | 1.59 | 1.36 | 3.82 | 2.26 |
| 23 | 2.82 | Br 85% | 1.10 | 0.92 | 1.05 | 1.02 |
| 24 | 2.89 | Br 69% | 0.79 | 0.95 | 0.39 | 0.71 |
| 25 | 3.06 | Br 86% | 0.49 | 1.29 | 0.71 | 0.83 |
| 26 | 3.08 | Br 83% | 0.89 | 0.21 | 1.13 | 0.74 |
| 27 | 3.22 | Br 80% | 1.53 | 0.89 | 3.31 | 1.91 |
| 28 | 3.27 | Br 89% | 1.09 | 0.49 | 1.14 | 0.90 |
| 29 | 3.46 | Br 84% | 0.68 | 1.57 | 1.20 | 1.15 |
| 30 | 4.11 | Br 83% | −0.06 | 0.93 | 0.42 | 0.43 |
| 31 | 4.40 | Br 96% | 1.64 | 0.22 | 0.06 | 0.64 |
| 32 | 4.53 | Br 89% | 0.64 | 0.62 | 0.27 | 0.51 |
| 33 | 5.86 | Br 95% | 0.17 | −0.24 | 0.09 | 0.01 |
| 34 | 6.09 | Br 51% | 0.38 | 0.99 | 0.72 | 0.69 |
| 35 | 6.21 | Mg 79% | 0.15 | 1.78 | 0.92 | 0.95 |
| 36 | 6.27 | Br 65% | 0.24 | 0.73 | 0.54 | 0.50 |
| 37 | 6.43 | Mg 76% | 0.64 | 0.20 | 1.89 | 0.91 |
| 38 | 6.47 | Mg 80% | 0.23 | 0.24 | 1.98 | 0.82 |
| 39 | 7.27 | Br 55% | 0.15 | −0.19 | 0.07 | 0.01 |
| 40 | 7.59 | Br 56% | 0.12 | −0.02 | 0.34 | 0.15 |
| 41 | 8.76 | Mg 88% | 1.85 | −0.06 | −0.54 | 0.42 |
| 42 | 8.85 | Mg 90% | 1.64 | 0.13 | −0.44 | 0.45 |

Over the whole mesh, with the branches numbered by frequency at each wave vector:

| Branch | Range (THz) | Mean γ | Its standard deviation | Heat capacity at 300 K (k) | Mostly |
| --- | --- | --- | --- | --- | --- |
| 1 | 0.10 to 0.63 | 0.10 | 1.18 | 0.999 | Au 47% |
| 2 | 0.13 to 0.68 | 1.20 | 0.59 | 0.999 | Au 51% |
| 3 | 0.21 to 0.90 | 1.46 | 0.59 | 0.999 | Au 47% |
| 4 | 0.62 to 1.05 | 1.30 | 0.51 | 0.998 | Au 51% |
| 5 | 0.74 to 1.20 | 1.36 | 0.42 | 0.998 | Au 46% |
| 6 | 0.96 to 1.29 | 1.63 | 0.52 | 0.997 | Au 45% |
| 7 | 1.13 to 1.36 | 1.55 | 0.46 | 0.997 | Au 50% |
| 8 | 1.21 to 1.47 | 1.67 | 0.46 | 0.996 | Br 43% |
| 9 | 1.32 to 1.55 | 1.77 | 0.40 | 0.996 | Br 42% |
| 10 | 1.42 to 1.66 | 1.68 | 0.35 | 0.995 | Br 43% |
| 11 | 1.49 to 1.71 | 1.66 | 0.36 | 0.995 | Rb 42% |
| 12 | 1.57 to 1.80 | 1.63 | 0.33 | 0.994 | Br 44% |
| 13 | 1.66 to 1.93 | 1.63 | 0.36 | 0.993 | Br 50% |
| 14 | 1.79 to 2.05 | 1.50 | 0.27 | 0.992 | Rb 47% |
| 15 | 1.89 to 2.15 | 1.60 | 0.35 | 0.991 | Br 51% |
| 16 | 1.99 to 2.26 | 1.59 | 0.36 | 0.990 | Br 66% |
| 17 | 2.12 to 2.40 | 1.48 | 0.30 | 0.989 | Br 74% |
| 18 | 2.24 to 2.47 | 1.40 | 0.26 | 0.988 | Br 70% |
| 19 | 2.29 to 2.55 | 1.38 | 0.30 | 0.987 | Br 72% |
| 20 | 2.45 to 2.63 | 1.26 | 0.24 | 0.986 | Br 79% |
| 21 | 2.51 to 2.74 | 1.37 | 0.23 | 0.985 | Br 80% |
| 22 | 2.61 to 2.84 | 1.58 | 0.47 | 0.984 | Br 81% |
| 23 | 2.70 to 2.94 | 1.25 | 0.32 | 0.983 | Br 77% |
| 24 | 2.81 to 3.02 | 1.10 | 0.21 | 0.982 | Br 82% |
| 25 | 2.92 to 3.12 | 1.06 | 0.22 | 0.981 | Br 81% |
| 26 | 2.96 to 3.21 | 1.06 | 0.22 | 0.980 | Br 82% |
| 27 | 3.12 to 3.31 | 1.06 | 0.26 | 0.978 | Br 83% |
| 28 | 3.20 to 3.40 | 1.05 | 0.21 | 0.977 | Br 84% |
| 29 | 3.45 to 3.72 | 1.22 | 0.19 | 0.973 | Br 83% |
| 30 | 3.65 to 4.13 | 0.66 | 0.14 | 0.968 | Br 84% |
| 31 | 4.38 to 4.49 | 0.59 | 0.03 | 0.959 | Br 92% |
| 32 | 4.51 to 4.71 | 0.45 | 0.03 | 0.956 | Br 91% |
| 33 | 5.80 to 5.89 | 0.07 | 0.11 | 0.930 | Br 91% |
| 34 | 5.91 to 6.17 | 0.93 | 0.18 | 0.926 | Mg 64% |
| 35 | 6.08 to 6.29 | 0.33 | 0.25 | 0.922 | Br 80% |
| 36 | 6.19 to 6.48 | 0.86 | 0.18 | 0.919 | Mg 68% |
| 37 | 6.36 to 6.86 | 0.82 | 0.05 | 0.912 | Mg 80% |
| 38 | 6.50 to 7.27 | 0.67 | 0.11 | 0.904 | Mg 75% |
| 39 | 7.27 to 7.36 | 0.07 | 0.09 | 0.894 | Br 52% |
| 40 | 7.57 to 7.68 | 0.14 | 0.01 | 0.885 | Br 55% |
| 41 | 8.76 to 9.03 | 0.43 | 0.01 | 0.847 | Mg 89% |
| 42 | 8.84 to 9.29 | 0.41 | 0.02 | 0.842 | Mg 88% |

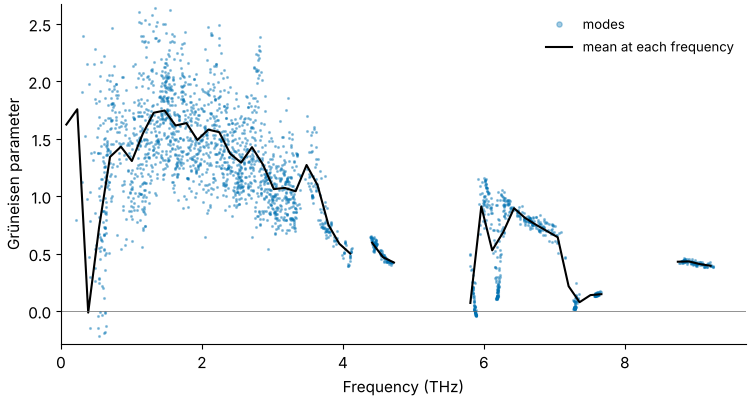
The volume Grüneisen parameters of 2,500 modes of S10 picked at random from the mesh, of which 23 lie outside the plot. A positive one softens as the crystal swells. Modes with a negative one hold 1.9% of the heat capacity at 300 K.

#### Expansion to first order

Warming at a fixed cell builds up a thermal pressure, positive in compression, whose slope with temperature is Σ c·γᵢ/V over the modes, where c is a mode's heat capacity. Letting the cell yield turns that into α = S·Σ c·γ/V. At 300 K, Cv = 2.8978 k per atom and V = 30.888 Å³ per atom, so Cv/V = 1.2953 MPa/K.

| Direction | γ, weighted by heat capacity | Thermal pressure's slope (MPa/K) | α (10⁻⁶/K) |
| --- | --- | --- | --- |
| xx | 1.297 | 1.680 | 40.93 |
| yy | 0.949 | 1.230 | 42.39 |
| zz | 1.091 | 1.413 | 18.41 |
| yz | −0.080 | −0.103 | 31.24 |
| xz | 0.246 | 0.319 | 31.63 |
| xy | 0.237 | 0.308 | 32.47 |

The first three add up to a volume coefficient of 101.7×10⁻⁶/K, and the shears are engineering strains. The tensor's principal values are 8.4, 25.4, 67.9×10⁻⁶/K. Zero-point motion alone swells the static cell by 0.63% in volume. The heat capacity at constant pressure adds T·V·α·C·α, which is 0.1099 k per atom at 300 K.

| T (K) | γ = αBV/Cv | α along a (10⁻⁶/K) | along b | along c | α volume | Volume over the static one (%) | Cp (J/(K mol of atoms)) |
| --- | --- | --- | --- | --- | --- | --- | --- |
| 30 | 1.225 | 21.57 | 20.22 | 14.50 | 45.03 | 0.682 | 8.423 |
| 40 | 1.199 | 26.29 | 26.13 | 20.42 | 58.66 | 0.734 | 11.228 |
| 50 | 1.167 | 29.42 | 30.41 | 24.57 | 68.31 | 0.798 | 13.444 |
| 75 | 1.098 | 33.85 | 36.63 | 30.63 | 82.49 | 0.989 | 17.322 |
| 100 | 1.051 | 36.22 | 39.63 | 33.63 | 89.79 | 1.205 | 19.757 |
| 125 | 1.022 | 37.71 | 41.25 | 35.27 | 93.98 | 1.435 | 21.344 |
| 150 | 1.003 | 38.71 | 42.20 | 36.22 | 96.58 | 1.673 | 22.418 |
| 200 | 0.982 | 39.91 | 43.21 | 37.21 | 99.46 | 2.164 | 23.733 |
| 250 | 0.971 | 40.55 | 43.69 | 37.69 | 100.91 | 2.666 | 24.497 |
| 300 | 0.965 | 40.93 | 43.96 | 37.94 | 101.73 | 3.172 | 25.008 |
| 350 | 0.961 | 41.17 | 44.13 | 38.10 | 102.24 | 3.682 | 25.387 |
| 400 | 0.959 | 41.33 | 44.24 | 38.20 | 102.58 | 4.195 | 25.692 |
| 450 | 0.957 | 41.44 | 44.31 | 38.27 | 102.81 | 4.708 | 25.953 |

Under 30 K the mesh is too coarse for the few modes that count. By 500 K the strain from warming has passed 1.7% in the mean or 3% in one direction, and a theory of first order gives no value.

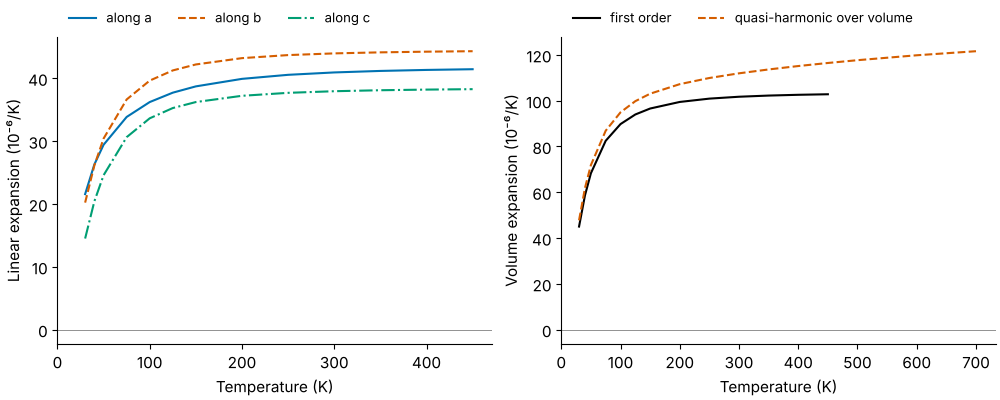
The coefficients of thermal expansion of S10, along the conventional cell's axes to first order (left) and of its volume (right). The first-order curves end before the strain from warming passes 1.7% in the mean or 3% in one direction. The quasi-harmonic curve ends where its least free energy leaves the volumes in the fit, or at 1,000 K.

#### The quasi-harmonic approximation over volume

At each of these volumes the cell's shape and the atoms were relaxed in the static potential, and the phonons were calculated again. Energies are in meV per atom, the static one being measured from the static minimum.

| Change (%) | Volume (Å³/atom) | Static energy | Static pressure (GPa) | Lowest mode (THz) | Mean (THz) | Phonons' free energy at 0 K | 300 K | 600 K | 900 K | In the fit |
| --- | --- | --- | --- | --- | --- | --- | --- | --- | --- | --- |
| −3.5 | 29.807 | 1.54 | 0.474 | 0.11 | 3.470 | 21.53 | −63.21 | −236.09 | −449.07 | yes |
| −2.0 | 30.270 | 0.49 | 0.257 | 0.11 | 3.431 | 21.29 | −64.42 | −238.46 | −452.62 | yes |
| −1.0 | 30.579 | 0.12 | 0.124 | 0.10 | 3.407 | 21.14 | −65.16 | −239.92 | −454.81 | yes |
| 0.0 | 30.888 | 0.00 | 0.000 | 0.10 | 3.384 | 20.99 | −65.83 | −241.25 | −456.79 | yes |
| 1.0 | 31.197 | 0.12 | −0.119 | 0.10 | 3.358 | 20.83 | −66.68 | −242.92 | −459.29 | yes |
| 2.0 | 31.505 | 0.45 | −0.228 | 0.10 | 3.335 | 20.69 | −67.44 | −244.41 | −461.52 | yes |
| 3.5 | 31.969 | 1.33 | −0.379 | 0.10 | 3.302 | 20.48 | −68.50 | −246.51 | −464.66 | yes |
| 5.0 | 32.432 | 2.63 | −0.516 | 0.10 | 3.270 | 20.29 | −69.59 | −248.66 | −467.87 | yes |
| 7.0 | 33.050 | 4.94 | −0.678 | 0.10 | 3.231 | 20.04 | −70.95 | −251.34 | −471.88 | yes |
| 9.5 | 33.822 | 8.66 | −0.864 | 0.10 | 3.185 | 19.76 | −72.55 | −254.50 | −476.61 | yes |

The static energy is fitted by a third-order Birch–Murnaghan curve, which gives the calculated pressures within 0.01 GPa, and the phonons' free energy by a parabola, which misses it at 300 K by at most 0.094 meV per atom. Their sum F is least at the equilibrium volume. There B = V·∂²F/∂V², α = (∂s/∂V)/B with s the entropy, and Cp = Cv + T·V·B·α².

| T (K) | Volume (Å³/atom) | B (GPa) | α volume (10⁻⁶/K) | The same to first order | Cp (J/(K mol of atoms)) |
| --- | --- | --- | --- | --- | --- |
| 0 | 31.0835 | 11.9 | 0.0 | 0.0 | 0.000 |
| 50 | 31.1397 | 11.8 | 71.9 | 68.3 | 13.513 |
| 75 | 31.2029 | 11.7 | 86.9 | 82.5 | 17.365 |
| 100 | 31.2742 | 11.5 | 94.9 | 89.8 | 19.776 |
| 125 | 31.3505 | 11.4 | 99.8 | 94.0 | 21.341 |
| 150 | 31.4298 | 11.3 | 103.1 | 96.6 | 22.395 |
| 200 | 31.5964 | 11.1 | 107.2 | 99.5 | 23.675 |
| 250 | 31.7681 | 10.9 | 109.9 | 100.9 | 24.409 |
| 300 | 31.9448 | 10.7 | 112.0 | 101.7 | 24.892 |
| 350 | 32.1255 | 10.4 | 113.7 | 102.2 | 25.247 |
| 400 | 32.3102 | 10.2 | 115.1 | 102.6 | 25.531 |
| 450 | 32.4979 | 10.0 | 116.5 | 102.8 | 25.771 |
| 500 | 32.6886 | 9.8 | 117.7 | none | 25.984 |
| 600 | 33.0791 | 9.5 | 119.8 | none | 26.360 |
| 700 | 33.4807 | 9.1 | 121.6 | none | 26.694 |

By 800 K the least free energy has left the volumes in the fit, and no value is given.

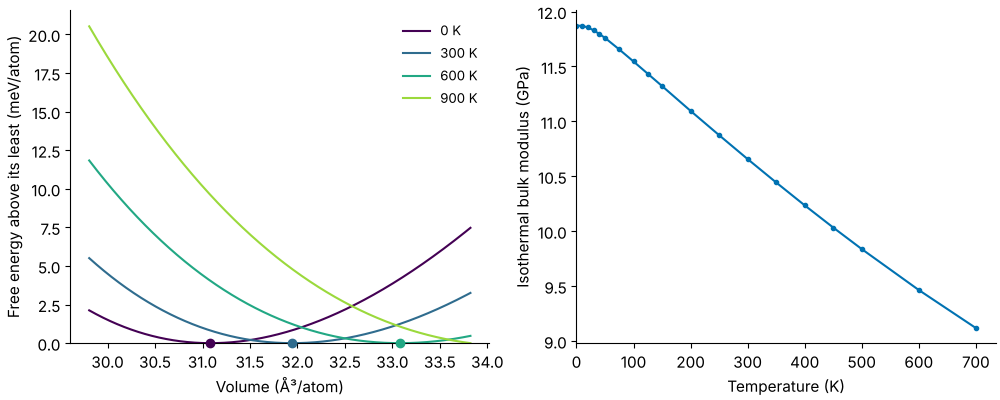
The fitted quasi-harmonic free energy of S10 against volume, each curve measured from its own lowest value, with a dot on each minimum that lies inside the range (left). The bulk modulus is the curvature at the minimum (right).

#### Error bars

The first-order calculation was repeated with a supercell of 84 atoms, a mesh of 8×8×6 and strains of ±1.0%. Its lowest mode is 0.09 THz. At 300 K the two runs give the following.

| Run | α along a (10⁻⁶/K) | along b | along c | α volume | γ = αBV/Cv | Static B (GPa) | Cp (J/(K mol of atoms)) | Entropy (J/(K mol of atoms)) |
| --- | --- | --- | --- | --- | --- | --- | --- | --- |
| Main | 40.93 | 43.96 | 37.94 | 101.73 | 0.96 | 12.29 | 25.01 | 47.00 |
| Repeated | 44.27 | 33.27 | 44.75 | 99.84 | 0.95 | 12.27 | 25.03 | 47.05 |

The fit over volume was repeated without an outer volume.

| Fit | B (GPa) | α volume (10⁻⁶/K) |
| --- | --- | --- |
| All volumes | 10.66 | 111.96 |
| Without the smallest | 10.70 | 111.68 |
| Without the largest | 10.47 | 114.91 |

| Value | Source | Arithmetic | Change |
| --- | --- | --- | --- |
| Volume expansion, first order (10⁻⁶/K) | supercell, mesh and strain | 99.84 − 101.73 | −1.89 |
| Volume expansion, first order (10⁻⁶/K) | the two theories | 111.96 − 101.73 | 10.23 |
| Volume expansion, quasi-harmonic over volume (10⁻⁶/K) | the two theories | 101.73 − 111.96 | −10.23 |
| Volume expansion, quasi-harmonic over volume (10⁻⁶/K) | the fit's range | 114.91 − 111.96 | 2.95 |
| Grüneisen parameter, αBV/Cv | supercell, mesh and strain | 0.95 − 0.96 | −0.01 |
| Grüneisen parameter, αBV/Cv | the two theories | 10.23 × 0.0095, which is BV/Cv in 10⁶ K | 0.10 |
| Cp (J/(K mol of atoms)) | supercell, mesh and strain | 25.03 − 25.01 | 0.02 |
| Cp (J/(K mol of atoms)) | the expansion's bar | 2 × 10.40/101.73 × 0.91, which is Cp − Cv | 0.19 |
| Vibrational entropy (J/(K mol of atoms)) | supercell, mesh and strain | 47.05 − 47.00 | 0.05 |
| Static bulk modulus (GPa) | supercell, mesh and strain | 12.27 − 12.29 | −0.02 |
| Bulk modulus, quasi-harmonic over volume (GPa) | the fit's range | 10.47 − 10.66 | −0.19 |

A value's bar is the root of the sum of the squares of its changes, and at least one in the last place that is printed.

### The polymorph's values

| At 300 K | Value | Error bar | The bar covers |
| --- | --- | --- | --- |
| Volume expansion, first order (10⁻⁶/K) | 101.7 | ±10.4 | supercell, mesh and strain; the two theories |
| Volume expansion, quasi-harmonic over volume (10⁻⁶/K) | 112.0 | ±10.6 | the two theories; the fit's range |
| Grüneisen parameter, αBV/Cv | 0.96 | ±0.10 | supercell, mesh and strain; the two theories |
| Cp (J/(K mol of atoms)) | 25.01 | ±0.19 | supercell, mesh and strain; the expansion's bar |
| Vibrational entropy (J/(K mol of atoms)) | 47.00 | ±0.05 | supercell, mesh and strain |
| Static bulk modulus (GPa) | 12.3 | ±0.1 | supercell, mesh and strain |
| Bulk modulus, quasi-harmonic over volume (GPa) | 10.7 | ±0.2 | the fit's range |
| Cp (J/(g K)) | 0.279 | ±0.002 | supercell, mesh and strain; the expansion's bar |
| Debye temperature of the hot limit, from the mean square frequency (K) | 254 | not calculated | nothing |

The linear expansion of S10 at 300 K, to first order and in 10⁻⁶/K, is:

| Run | Along a | Along b | Along c | Least principal value | Middle | Greatest |
| --- | --- | --- | --- | --- | --- | --- |
| Main | 40.9 | 44.0 | 37.9 | 8.4 | 25.4 | 67.9 |
| Repeated with other settings | 44.3 | 33.3 | 44.8 | 6.6 | 22.1 | 71.1 |

As a test, six supercells were drawn from the harmonic phonons' own distribution of displacements, with zero-point motion. This is the rms force that the harmonic constants miss in them, as a share of the whole, at the first of 100, 300 and 600 K where it passes 40%. A large share need not shift an element's mean frequency much.

| T (K) | All atoms of S10 | Mg | Br | Rb | Au |
| --- | --- | --- | --- | --- | --- |
| 300 | 35% | 38% | 34% | 45% | 30% |
| 600 | 45% | 47% | 45% | 55% | 40% |

No bar covers anharmonicity beyond the quasi-harmonic level or the functional's error. In S10 45% of the rms force at 600 K isn't harmonic, so its values at that temperature and above are rough. For Rb in S10 45% of the rms force isn't harmonic at 300 K, so that element's motion is rough from there. No separate long-range electric term is added to the phonons, so the splitting of longitudinal from transverse optical modes is missing at Γ and rough near it. Values above room temperature assume that the phase survives.

## Thermal conductivity of the lattice of polymorph S10

The phonons here are calculated in the learned interatomic potential that was used for the structure search.

Phonons carry heat in two ways. Each mode travels as a particle until it is scattered, which gives κ = Σ c·v·v·τ/V from its heat capacity c, group velocity v and lifetime τ. Where branches lie closer together than their widths, heat also passes between them like a wave. That second part, the coherence, comes from the terms of the Green–Kubo formula that join two different branches at one wave vector, each weighted by a Lorentzian of their difference in frequency with the sum of their widths. It is negligible in simple crystals, but its share grows with temperature, and it can dominate in large or soft cells. Both need the modes' widths, and so the cubic part of the energy.

### Polymorph S10

The structure (14 atoms in the primitive cell) is at rest in the potential, and its harmonic constants come from a supercell of 182 atoms.

#### How anharmonic it is

Six supercells were drawn at each temperature from the harmonic phonons' own distribution of displacements, with zero-point motion and without modes under 0.3 THz. The measure is the rms of the force that the harmonic constants miss, over the rms of the whole force. Perturbation theory is taken here to be rough where that passes 0.4.

| T (K) | All atoms | Mg | Br | Rb | Au |
| --- | --- | --- | --- | --- | --- |
| 100 | 0.211 | 0.233 | 0.218 | 0.254 | 0.156 |
| 300 | 0.346 | 0.375 | 0.344 | 0.453 | 0.297 |
| 600 | 0.452 | 0.469 | 0.446 | 0.548 | 0.404 |

#### Third-order force constants

Each atom of the primitive cell was moved by ±0.03 Å along each axis, together with each atom within 6.92 Å of it, in a supercell of 98 atoms. That took 23,616 supercells. From the force F on a third atom, Φ = −[F(+,+) − F(+,−) − F(−,+) + F(−,−)]/(4h²), where h is the step. The constants were kept for the 17,342 ordered sets of three atoms, the first in the primitive cell, that all lie within that range of one another. They should not depend on the order of the three, and averaging over the orders changed them by 1.20%. They should also sum to zero over any one atom, since moving the whole crystal costs nothing. The cut-off breaks that rule slightly, and restoring it changed them by 0.50%.

#### Widths

A mode decays into two others, or merges with one, at a rate given by the golden rule, and its width is that rate over 2π. The sum runs over a mesh of 567 wave vectors, of which 284 are distinct, with tetrahedra for the conservation of energy. Natural isotopes add a width that doesn't depend on temperature. Widths here are full widths in THz, and a lifetime is τ = 1/(2π × width). These are the optical modes at Γ. The rule fails for a mode that is wider than its frequency, and overstates the isotopes' width in a flat branch. No separate long-range electric term is added to the phonons, so the splitting of longitudinal from transverse optical modes is missing at Γ and rough near it.

| Mode | THz | Width at 100 K | 300 K | 600 K | From isotopes | Lifetime at 300 K (ps) |
| --- | --- | --- | --- | --- | --- | --- |
| 4 | 0.63 | 0.0092 | 0.0296 | 0.0597 | 0.0000 | 5.37 |
| 5 | 0.91 | 0.0088 | 0.0278 | 0.0558 | 0.0000 | 5.73 |
| 6 | 0.98 | 0.0264 | 0.0815 | 0.1634 | 0.0001 | 1.95 |
| 7 | 1.19 | 0.0153 | 0.0469 | 0.0940 | 0.0000 | 3.39 |
| 8 | 1.40 | 0.0162 | 0.0530 | 0.1070 | 0.0001 | 3.00 |
| 9 | 1.44 | 0.0247 | 0.0769 | 0.1543 | 0.0002 | 2.06 |
| 10 | 1.49 | 0.0222 | 0.0704 | 0.1417 | 0.0001 | 2.26 |
| 11 | 1.62 | 0.0293 | 0.0911 | 0.1829 | 0.0002 | 1.74 |
| 12 | 1.67 | 0.0364 | 0.1132 | 0.2273 | 0.0004 | 1.40 |
| 13 | 1.81 | 0.0273 | 0.0858 | 0.1725 | 0.0003 | 1.85 |
| 14 | 1.94 | 0.0355 | 0.1117 | 0.2245 | 0.0004 | 1.42 |
| 15 | 2.15 | 0.0537 | 0.1635 | 0.3276 | 0.0003 | 0.972 |
| 16 | 2.18 | 0.0497 | 0.1520 | 0.3046 | 0.0007 | 1.04 |
| 17 | 2.21 | 0.0765 | 0.2314 | 0.4634 | 0.0004 | 0.687 |
| 18 | 2.35 | 0.0436 | 0.1353 | 0.2717 | 0.0010 | 1.17 |
| 19 | 2.45 | 0.0512 | 0.1576 | 0.3163 | 0.0007 | 1.01 |
| 20 | 2.57 | 0.0485 | 0.1478 | 0.2962 | 0.0013 | 1.07 |
| 21 | 2.72 | 0.0677 | 0.2384 | 0.4880 | 0.0014 | 0.664 |
| 22 | 2.80 | 0.0568 | 0.1705 | 0.3412 | 0.0014 | 0.926 |
| 23 | 2.82 | 0.0389 | 0.1228 | 0.2471 | 0.0007 | 1.29 |
| 24 | 2.89 | 0.0535 | 0.1676 | 0.3370 | 0.0012 | 0.943 |
| 25 | 3.06 | 0.0409 | 0.1277 | 0.2568 | 0.0013 | 1.23 |
| 26 | 3.08 | 0.0407 | 0.1326 | 0.2679 | 0.0009 | 1.19 |
| 27 | 3.22 | 0.0829 | 0.2676 | 0.5400 | 0.0023 | 0.590 |
| 28 | 3.27 | 0.0500 | 0.1514 | 0.3035 | 0.0025 | 1.03 |
| 29 | 3.46 | 0.0724 | 0.2306 | 0.4646 | 0.0003 | 0.689 |
| 30 | 4.11 | 0.0496 | 0.1453 | 0.2901 | 0.0016 | 1.08 |
| 31 | 4.40 | 0.0753 | 0.2359 | 0.4754 | 0.0073 | 0.654 |
| 32 | 4.53 | 0.0693 | 0.2106 | 0.4225 | 0.0062 | 0.734 |
| 33 | 5.86 | 0.0514 | 0.1524 | 0.3050 | 0.0830 | 0.676 |
| 34 | 6.09 | 0.0777 | 0.2363 | 0.4742 | 0.0246 | 0.610 |
| 35 | 6.21 | 0.1325 | 0.3908 | 0.7822 | 0.0326 | 0.376 |
| 36 | 6.27 | 0.0892 | 0.2618 | 0.5237 | 0.0214 | 0.562 |
| 37 | 6.43 | 0.1113 | 0.3350 | 0.6719 | 0.0177 | 0.451 |
| 38 | 6.47 | 0.1263 | 0.3833 | 0.7691 | 0.0225 | 0.392 |
| 39 | 7.27 | 0.0161 | 0.0444 | 0.0880 | 0.0000 | 3.59 |
| 40 | 7.59 | 0.0141 | 0.0393 | 0.0781 | 0.0432 | 1.93 |
| 41 | 8.76 | 0.1446 | 0.3535 | 0.6905 | 0.0000 | 0.450 |
| 42 | 8.85 | 0.1937 | 0.4653 | 0.9068 | 0.4803 | 0.168 |

Over the whole mesh at 300 K, with the branches numbered by frequency and the means weighted by heat capacity:

| Branch | Mean THz | Heat capacity (kJ/(m³ K)) | Mean speed (km/s) | Mean width (THz) | Particle conductivity (mW/(m K)) |
| --- | --- | --- | --- | --- | --- |
| 1 | 0.48 | 31.7 | 0.527 | 0.0276 | 42.2 |
| 2 | 0.58 | 31.8 | 0.448 | 0.0263 | 39.5 |
| 3 | 0.71 | 31.8 | 0.546 | 0.0365 | 35.7 |
| 4 | 0.86 | 31.9 | 0.595 | 0.0406 | 18.8 |
| 5 | 1.01 | 31.9 | 0.547 | 0.0503 | 12.0 |
| 6 | 1.13 | 31.8 | 0.476 | 0.0649 | 7.3 |
| 7 | 1.24 | 31.8 | 0.424 | 0.0638 | 6.0 |
| 8 | 1.34 | 31.8 | 0.460 | 0.0748 | 6.4 |
| 9 | 1.44 | 31.8 | 0.410 | 0.0793 | 4.4 |
| 10 | 1.52 | 31.8 | 0.351 | 0.0897 | 2.9 |
| 11 | 1.59 | 31.8 | 0.376 | 0.0955 | 3.1 |
| 12 | 1.69 | 31.7 | 0.339 | 0.0979 | 2.5 |
| 13 | 1.79 | 31.7 | 0.439 | 0.1002 | 3.9 |
| 14 | 1.93 | 31.7 | 0.411 | 0.1103 | 3.2 |
| 15 | 2.04 | 31.6 | 0.448 | 0.1328 | 3.1 |
| 16 | 2.14 | 31.6 | 0.429 | 0.1374 | 2.7 |
| 17 | 2.25 | 31.6 | 0.468 | 0.1311 | 3.3 |
| 18 | 2.35 | 31.6 | 0.432 | 0.1334 | 2.9 |
| 19 | 2.45 | 31.5 | 0.439 | 0.1362 | 3.0 |
| 20 | 2.54 | 31.5 | 0.285 | 0.1365 | 1.2 |
| 21 | 2.64 | 31.5 | 0.334 | 0.1676 | 1.3 |
| 22 | 2.74 | 31.4 | 0.389 | 0.1759 | 1.8 |
| 23 | 2.83 | 31.4 | 0.399 | 0.1678 | 1.9 |
| 24 | 2.93 | 31.4 | 0.388 | 0.1670 | 2.0 |
| 25 | 3.02 | 31.3 | 0.350 | 0.1768 | 1.4 |
| 26 | 3.12 | 31.3 | 0.385 | 0.1901 | 1.5 |
| 27 | 3.22 | 31.2 | 0.337 | 0.1898 | 1.2 |
| 28 | 3.30 | 31.2 | 0.282 | 0.1963 | 0.8 |
| 29 | 3.58 | 31.1 | 0.332 | 0.2089 | 1.0 |
| 30 | 3.88 | 30.9 | 0.585 | 0.1674 | 4.3 |
| 31 | 4.44 | 30.6 | 0.133 | 0.2754 | 0.1 |
| 32 | 4.62 | 30.5 | 0.237 | 0.2098 | 0.5 |
| 33 | 5.86 | 29.7 | 0.111 | 0.2365 | 0.1 |
| 34 | 6.04 | 29.6 | 0.400 | 0.4916 | 0.6 |
| 35 | 6.19 | 29.4 | 0.203 | 0.2223 | 0.4 |
| 36 | 6.30 | 29.4 | 0.378 | 0.4437 | 0.7 |
| 37 | 6.58 | 29.1 | 0.732 | 0.3863 | 2.7 |
| 38 | 6.91 | 28.9 | 1.024 | 0.3593 | 5.8 |
| 39 | 7.30 | 28.5 | 0.126 | 0.1218 | 0.3 |
| 40 | 7.60 | 28.3 | 0.144 | 0.0785 | 0.5 |
| 41 | 8.88 | 27.1 | 0.315 | 0.7547 | 0.3 |
| 42 | 9.06 | 26.9 | 0.677 | 0.6080 | 1.4 |

The heat capacity comes to 1.30 MJ/(m³ K), and the last column to 0.235 W/(m K). The mean mode moves at 0.41 km/s and has a width of 0.18 THz, against a mean spacing between branches of 9.29/42 = 0.22 THz. Weighted by the particle conductivity, the median speed is 0.85 km/s, the median lifetime 4.6 ps and the median mean free path 3.1 nm.

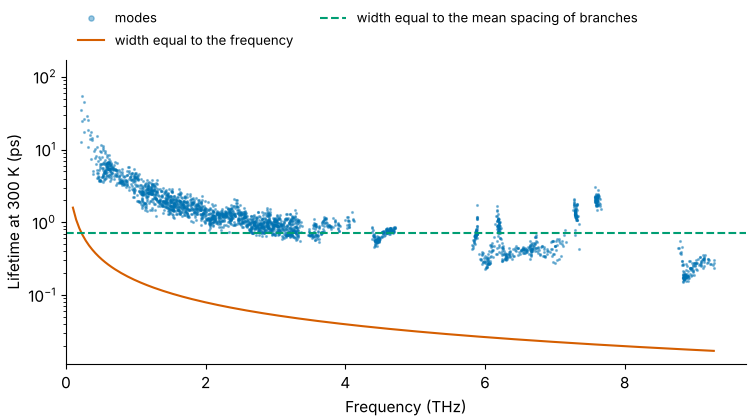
The lifetimes at 300 K of 2,500 modes of S10, picked at random from the mesh's distinct wave vectors. Modes below the dashed line overlap their neighbours, as do some above it where branches crowd. Below the solid line a mode would hardly oscillate, and none of those drawn lies there.

#### The conductivity

Conductivities are in W/(m K). x, y and z are the Cartesian axes in which the conventional cell's unit vectors are a = (1.000, 0.000, 0.000), b = (0.049, 0.999, 0.000), c = (0.213, 0.285, 0.935).

| T (K) | xx | yy | zz | yz | xz | xy | Mean as particles | Mean between branches | Mean in total | Width ÷ frequency, capped at 100%, mean by heat capacity |
| --- | --- | --- | --- | --- | --- | --- | --- | --- | --- | --- |
| 50 | 1.697 | 1.213 | 1.548 | −0.089 | −0.079 | 0.109 | 1.448 | 0.039 | 1.486 | 0.8% |
| 100 | 0.888 | 0.615 | 0.816 | −0.053 | −0.046 | 0.043 | 0.696 | 0.077 | 0.773 | 1.8% |
| 150 | 0.646 | 0.444 | 0.602 | −0.039 | −0.036 | 0.024 | 0.465 | 0.099 | 0.564 | 2.6% |
| 200 | 0.528 | 0.364 | 0.498 | −0.032 | −0.032 | 0.014 | 0.350 | 0.113 | 0.463 | 3.5% |
| 300 | 0.413 | 0.287 | 0.398 | −0.025 | −0.028 | 0.002 | 0.235 | 0.131 | 0.366 | 5.3% |
| 400 | 0.358 | 0.251 | 0.350 | −0.021 | −0.027 | −0.006 | 0.177 | 0.143 | 0.319 | 7.1% |
| 500 | 0.326 | 0.230 | 0.322 | −0.017 | −0.027 | −0.011 | 0.142 | 0.151 | 0.293 | 8.8% |
| 600 | 0.305 | 0.218 | 0.305 | −0.015 | −0.027 | −0.015 | 0.118 | 0.158 | 0.276 | 10.6% |
| 750 | 0.286 | 0.207 | 0.289 | −0.011 | −0.028 | −0.019 | 0.095 | 0.166 | 0.261 | 13.3% |
| 900 | 0.274 | 0.200 | 0.280 | −0.008 | −0.028 | −0.023 | 0.079 | 0.172 | 0.251 | 15.9% |

At 300 K the principal values are 0.281, 0.380 and 0.437, and the terms between branches give 36% of the mean. From 300 to 600 K the mean goes as T to the power −0.41, where particles with a classical heat capacity would give −1. The value at 50 K hangs on few modes, and is the least sure.

With the heat capacity C, the mean conductivity gives the diffusivity κ/C, which sets how fast a change of temperature spreads, and the effusivity √(κC), which sets how much heat a surface takes up.

| T (K) | κ (W/(m K)) | C (MJ/(m³ K)) | Diffusivity (mm²/s) | Effusivity (W √s/(m² K)) |
| --- | --- | --- | --- | --- |
| 100 | 0.773 | 1.05 | 0.737 | 900 |
| 300 | 0.366 | 1.30 | 0.282 | 690 |
| 600 | 0.276 | 1.33 | 0.208 | 610 |

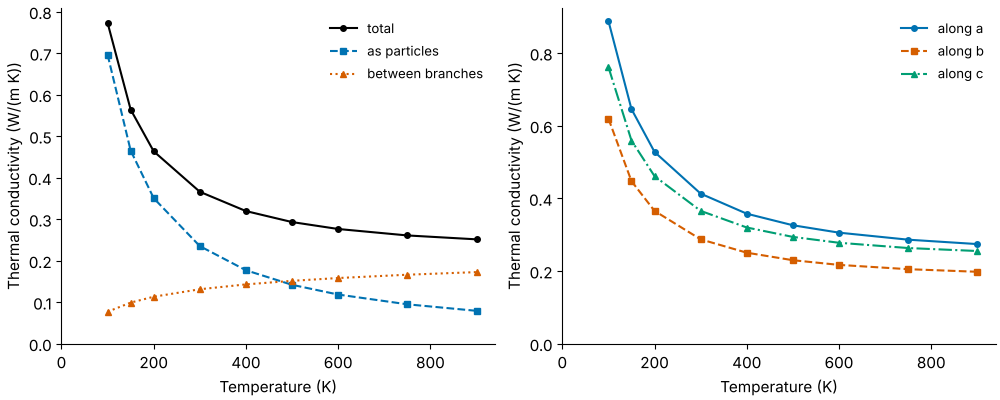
The lattice's thermal conductivity of S10, from the first run (on a mesh, with Lorentzian lines), as the mean over directions with its two parts (left), and in total along the conventional cell's axes (right).

#### Which phonons carry it

| Frequency (THz) | Particle conductivity at 300 K (mW/(m K)) |
| --- | --- |
| 0.00 to 0.46 | 72.3 |
| 0.46 to 0.93 | 62.6 |
| 0.93 to 1.39 | 33.2 |
| 1.39 to 1.86 | 16.5 |
| 1.86 to 2.32 | 13.2 |
| 2.32 to 2.78 | 9.8 |
| 2.78 to 3.25 | 7.6 |
| 3.25 to 3.71 | 2.2 |
| 3.71 to 4.18 | 4.1 |
| 4.18 to 4.64 | 0.5 |
| 4.64 to 5.10 | 0.2 |
| 5.10 to 5.57 | 0.0 |
| 5.57 to 6.03 | 0.3 |
| 6.03 to 6.50 | 2.0 |
| 6.50 to 6.96 | 5.9 |
| 6.96 to 7.43 | 2.3 |
| 7.43 to 7.89 | 0.5 |
| 7.89 to 8.35 | 0.0 |
| 8.35 to 8.82 | 0.0 |
| 8.82 to 9.28 | 1.6 |

| Mean free path up to (nm) | Share of the particle conductivity |
| --- | --- |
| 0.12 | 0.3% |
| 0.24 | 1.9% |
| 0.48 | 9.2% |
| 0.96 | 23.1% |
| 1.9 | 38.8% |
| 3.9 | 54.8% |
| 7.7 | 64.6% |
| 15 | 74.8% |
| 31 | 86.2% |
| 62 | 98.2% |

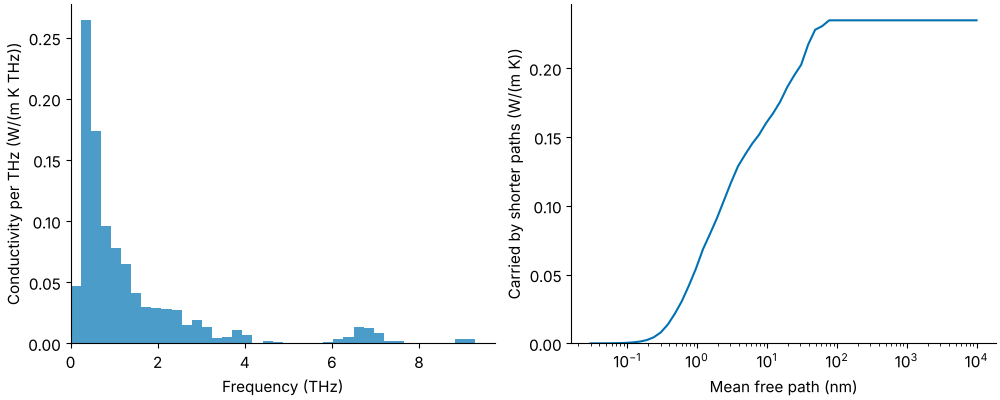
Which phonons of S10 carry the particle part of the conductivity at 300 K, by frequency (left) and accumulated over mean free path (right). Half of it comes from under 0.8 THz, and half from paths shorter than 3.1 nm.

Walls a distance L apart add a rate of about v/L to each mode. This is the mean conductivity with them, taking the terms between branches as unchanged, beside that of an isotopically pure crystal.

| T (K) | Large crystal | L = 10 nm | L = 30 nm | L = 100 nm | L = 1,000 nm | No isotopes |
| --- | --- | --- | --- | --- | --- | --- |
| 100 | 0.773 | 0.391 | 0.514 | 0.631 | 0.749 | 0.780 |
| 300 | 0.366 | 0.286 | 0.320 | 0.346 | 0.363 | 0.368 |
| 600 | 0.276 | 0.248 | 0.262 | 0.271 | 0.275 | 0.277 |

#### Convergence

At 300 K, as means over directions in W/(m K):

| Run | Wave vectors | Range of the constants (Å) | As particles | Between branches | Total |
| --- | --- | --- | --- | --- | --- |
| Main | 567 | 6.92 | 0.235 | 0.131 | 0.366 |
| Coarser mesh | 245 | 6.92 | 0.221 | 0.131 | 0.352 |
| Coarser mesh and shorter range | 245 | 5.69 | 0.225 | 0.131 | 0.356 |

The runs' differences give an error bar on the mean at 300 K. Where the finer mesh gives more, what a mesh misses is taken to go as its spacing.

| Source | Arithmetic | Change (W/(m K)) |
| --- | --- | --- |
| Mesh, carried on to an endless one | (0.366 − 0.352)/(∛(567/245) − 1) | 0.043 |
| Range of the constants | 0.356 − 0.352 | 0.004 |

The root of the sum of their squares is 0.043 W/(m K).

A finite mesh misses the longest sound waves, and relaxation times treat collisions that keep the crystal momentum as if they resisted the flow. Both tend to make the value too low, and leaving out four-phonon scattering and defects makes it too high.

### The polymorph's values

At 300 K the mean is 0.37 ± 0.04 W/(m K). That bar is the mean's alone, and covers the mesh and the range of the third-order constants, but those constants weren't tested against DFT for S10. It doesn't cover the harmonic supercell's size, four-phonon scattering, the shift of frequencies with temperature or defects, which may matter more.

At 300 K S10 conducts 0.413, 0.287 and 0.365 W/(m K) along its conventional axes a, b and c. Half of its particle part comes from mean free paths under 3.1 nm, and grains of 30 nm would bring the mean down to 0.320 W/(m K).

In S10 45% of the rms force at 600 K isn't harmonic, so its values at that temperature and above are rough. For Rb in S10 45% of the rms force isn't harmonic at 300 K, so that element's motion is rough from there. No separate long-range electric term is added to the phonons, so the splitting of longitudinal from transverse optical modes is missing at Γ and rough near it. The values are for a perfect crystal, and assume that the phase survives at each temperature.

The mesh misses the longest sound waves, which its part of the bar doesn't cover. In other structures that left the conductivity too low as a rule, most of all when cold. The Lorentzian lines also overstate the terms between branches, by up to 3% of the mean at 300 K in a rough test with damped oscillators, and by more when hot.



## Inelastic neutron scattering of polymorph S10

The phonons here are calculated in the learned interatomic potential that was used for the structure search.

A neutron that creates a phonon loses that phonon's energy, so the scattering at each momentum transfer Q maps the spectrum. For one mode of angular frequency ω and eigenvector e, the strength is |Σ b·exp(−Q·U·Q/2)·(Q·e)/√m|²·(n + 1)·ħ/(2ω). Σ runs over the primitive cell's N atoms, b is the natural element's coherent scattering length in pymatgen's table, U the atom's mean square displacement, m its mass and n the mode's occupation. The dynamical matrix is taken at Q with the atoms' positions in its phases, so e already holds the phase factor through which the atoms interfere. S(Q, E) is the sum of the strengths in an energy bin, averaged over the directions of Q, and divided by N and by the bin's width. Modes under 0.1 THz are left out.

### Polymorph S10

The phonons are the learned potential's, from a supercell of 182 atoms. In each of 40 shells of Q, 0.25 1/Å thick, 100 vectors were drawn at random. The table gives S(Q, E) in thousandths of fm² per meV and atom, averaged over ranges of Q in 1/Å. Empty rows are skipped. Below the optical modes the scattering comes from few of the vectors, and is the least sure. Warming fills the low modes, but its thermal factor also weakens every one-phonon line, so the warm spectrum can lie under the cold one at high energies.

| Energy (meV) | 20 K, Q 0 to 2 | 20 K, Q 2 to 4 | 20 K, Q 4 to 6 | 20 K, Q 6 to 8 | 20 K, Q 8 to 10 | 300 K, Q 2 to 10 |
| --- | --- | --- | --- | --- | --- | --- |
| 0.0 to 1.0 | 0.6 | 24.3 | 34.1 | 129.4 | 236.7 | 302.6 |
| 1.0 to 2.0 | 11.7 | 139.4 | 285.1 | 520.3 | 680.2 | 1021.0 |
| 2.0 to 3.0 | 21.9 | 243.4 | 588.0 | 988.2 | 1485.2 | 1497.6 |
| 3.0 to 4.0 | 10.2 | 105.2 | 244.4 | 400.4 | 617.6 | 580.0 |
| 4.0 to 5.0 | 11.8 | 106.6 | 254.3 | 477.1 | 686.9 | 536.3 |
| 5.0 to 6.0 | 13.4 | 98.6 | 269.2 | 455.3 | 652.8 | 469.0 |
| 6.0 to 7.0 | 12.4 | 110.4 | 297.5 | 515.1 | 736.8 | 454.2 |
| 7.0 to 8.0 | 7.7 | 74.1 | 182.6 | 313.3 | 441.0 | 265.6 |
| 8.0 to 9.0 | 8.5 | 66.2 | 165.9 | 322.5 | 449.2 | 237.6 |
| 9.0 to 10.0 | 8.6 | 66.7 | 170.2 | 296.1 | 434.1 | 213.4 |
| 10.0 to 11.0 | 8.8 | 62.8 | 160.8 | 282.6 | 391.9 | 183.2 |
| 11.0 to 12.0 | 7.7 | 56.8 | 142.3 | 243.2 | 380.1 | 163.3 |
| 12.0 to 13.0 | 7.5 | 56.0 | 138.0 | 240.1 | 354.8 | 153.2 |
| 13.0 to 14.0 | 5.4 | 46.2 | 121.3 | 218.9 | 329.7 | 135.6 |
| 14.0 to 15.0 | 2.1 | 14.6 | 36.5 | 61.6 | 100.6 | 39.6 |
| 15.0 to 16.0 | 1.7 | 14.0 | 34.0 | 61.7 | 97.5 | 38.0 |
| 16.0 to 17.0 | 0.8 | 6.9 | 15.7 | 30.9 | 44.9 | 18.1 |
| 17.0 to 18.0 | 0.1 | 1.2 | 2.8 | 5.9 | 5.1 | 3.0 |
| 18.0 to 19.0 | 3.3 | 22.0 | 51.9 | 87.3 | 142.0 | 52.4 |
| 19.0 to 20.0 | 1.5 | 8.7 | 25.9 | 44.3 | 60.0 | 22.9 |
| 23.0 to 24.0 | 0.0 | 0.1 | 0.1 | 0.0 | 0.0 | 0.1 |
| 24.0 to 25.0 | 3.8 | 21.5 | 51.3 | 98.7 | 136.8 | 37.9 |
| 25.0 to 26.0 | 4.6 | 24.6 | 63.4 | 113.2 | 170.2 | 46.0 |
| 26.0 to 27.0 | 3.2 | 16.7 | 38.5 | 69.9 | 101.2 | 32.8 |
| 27.0 to 28.0 | 2.9 | 13.2 | 39.2 | 62.9 | 100.1 | 30.0 |
| 28.0 to 29.0 | 1.4 | 7.2 | 20.4 | 43.3 | 48.5 | 16.7 |
| 29.0 to 30.0 | 0.7 | 3.7 | 12.4 | 19.7 | 29.6 | 8.8 |
| 30.0 to 31.0 | 1.8 | 6.6 | 21.3 | 38.4 | 49.6 | 10.5 |
| 31.0 to 32.0 | 1.5 | 6.1 | 17.7 | 35.8 | 51.8 | 8.5 |
| 36.0 to 37.0 | 2.7 | 14.2 | 30.3 | 56.7 | 88.6 | 25.5 |
| 37.0 to 38.0 | 2.1 | 10.6 | 29.4 | 50.2 | 67.2 | 21.0 |
| 38.0 to 39.0 | 0.5 | 2.2 | 7.6 | 9.4 | 14.1 | 4.4 |

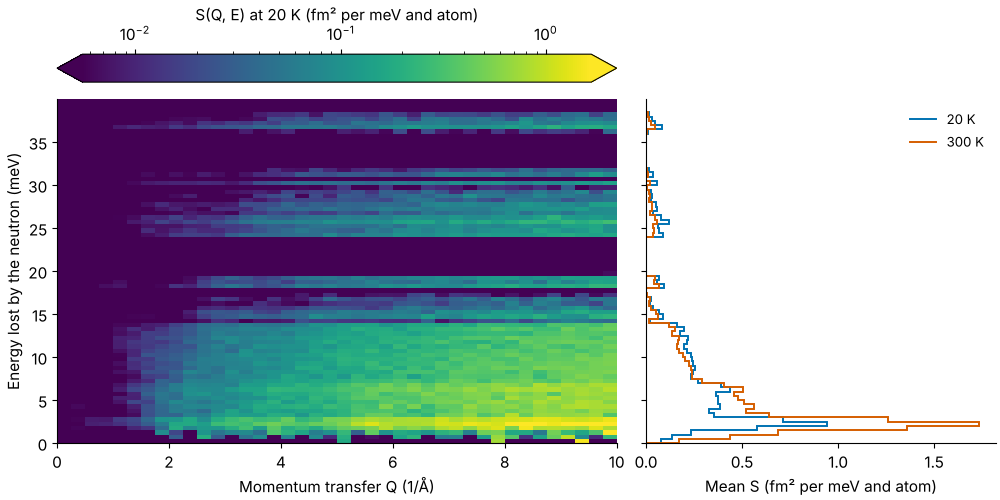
The coherent one-phonon scattering by a powder of S10 at 20 K (left, on a logarithmic scale), and its mean over Q from 2 to 10 1/Å at two temperatures (right). The speckle comes from sampling 100 vectors in each shell of Q.

These are the peaks of the mean spectrum at 20 K. A peak is a bin, 0.50 meV wide, that stands over three combined standard errors above the dip between it and any higher one. The search starts after the first bin that lies wholly above 0.1 THz, and at most the ten highest are listed.

| Energy (meV) | THz | S (fm² per meV and atom) | Standard error of S over ten batches of directions |
| --- | --- | --- | --- |
| 2.2 | 0.54 | 0.9419 | ±0.0366 |
| 6.2 | 1.51 | 0.4392 | ±0.0074 |
| 13.2 | 3.20 | 0.1991 | ±0.0038 |
| 14.7 | 3.56 | 0.0859 | ±0.0041 |
| 18.2 | 4.41 | 0.0951 | ±0.0036 |
| 24.2 | 5.86 | 0.0859 | ±0.0021 |
| 25.7 | 6.22 | 0.1215 | ±0.0027 |
| 27.2 | 6.58 | 0.0545 | ±0.0020 |
| 30.2 | 7.31 | 0.0580 | ±0.0017 |
| 36.7 | 8.88 | 0.0855 | ±0.0030 |

### Limits

As a test, six supercells were drawn from the harmonic phonons' own distribution of displacements, with zero-point motion. This is the rms force that the harmonic constants miss in them, as a share of the whole, at the first of 100, 300 and 600 K where it passes 40%. A large share need not shift an element's mean frequency much.

| T (K) | All atoms of S10 | Mg | Br | Rb | Au |
| --- | --- | --- | --- | --- | --- |
| 300 | 35% | 38% | 34% | 45% | 30% |
| 600 | 45% | 47% | 45% | 55% | 40% |

The bars cover the sampling alone. Incoherent scattering, absorption, scattering by several phonons and the modes' widths are left out, as is which Q and E an instrument can reach. In S10 45% of the rms force at 600 K isn't harmonic, so its values at that temperature and above are rough. For Rb in S10 45% of the rms force isn't harmonic at 300 K, so that element's motion is rough from there. No separate long-range electric term is added to the phonons, so the splitting of longitudinal from transverse optical modes is missing at Γ and rough near it.

## Powder patterns and thermal motion of polymorph S10

DFT here is VASP in r²SCAN+rVV10.

The phonons here are calculated in the learned interatomic potential that was used for the structure search.

A powder pattern is how a laboratory would recognise the phase. The lines' places follow from the cell by Bragg's law, λ = 2d sin θ, and their strengths from the structure factor F = Σ f·exp(−2π² g·U·g)·exp(2πi g·r), summed over the atoms. Here g is the reciprocal vector of length 1/d, r an atom's place, U its tensor of mean square displacements, and f its scattering strength. For X-rays f starts at the atomic number and falls with sin θ/λ, and for neutrons it's a fixed length, which doesn't grow with the atomic number. Both come from standard tables for neutral, natural atoms. The wavelength is set to λ = 1.5406 Å (copper Kα₁) throughout.

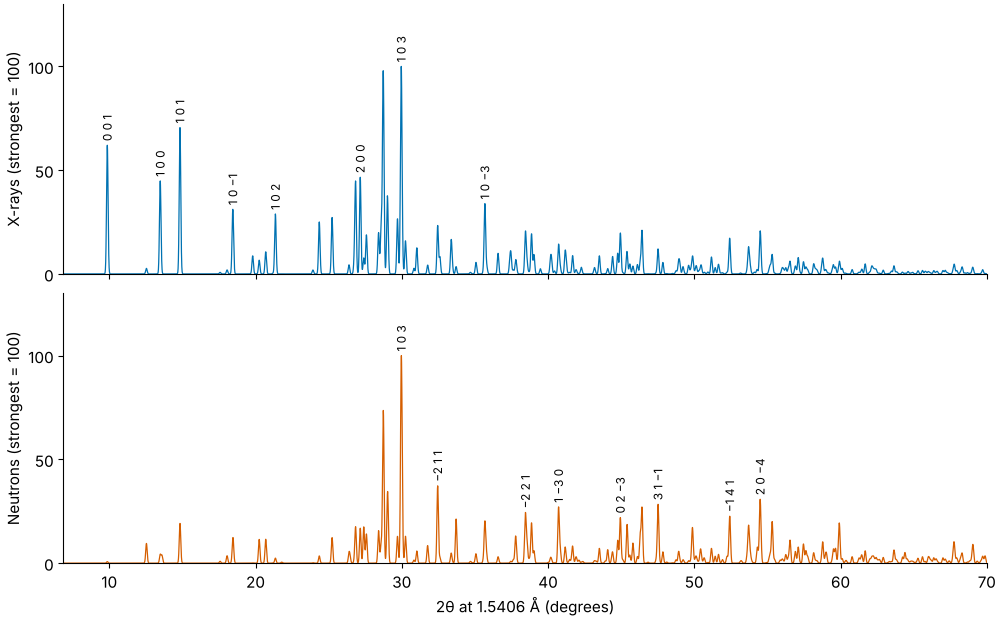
The calculated powder pattern of S10, for X-rays (top) and neutrons (bottom). Lines are given a full width of 0.12°, and some strong peaks are labelled, in the conventional cell of S10, by the reflection that adds the most at their top.

### Polymorph S10

DFT's static cell, in P-1, has a = 6.659, b = 7.269 and c = 9.489 Å, with α = 73.9°, β = 77.3° and γ = 86.8°. The thermal strain comes from the learned potential's phonons in twelve strained cells. To first order it is the elastic compliance times Σ E·γ/V, where E is a mode's energy with its zero-point part, γ its Grüneisen tensor and V the volume. At 300 K that gives 1.29%, 1.36% and 1.17% along a, b and c. The cell then has a = 6.746, b = 7.367 and c = 9.600 Å, with α = 73.2°, β = 76.6° and γ = 86.2°, which is 3.2% larger in volume. The fractional coordinates are left as DFT's.

#### Thermal motion

An atom of mass m has U = Σ E·e·e*/(m·ω²), averaged over the mesh's wave vectors and summed over the branches, where E is a mode's energy with its zero-point part and e the atom's part of its eigenvector. These come from the learned potential's harmonic phonons, on a mesh of 12×12×8. A finite mesh misses a little of the longest waves' motion. At 300 K the distinct sites have the following, in Å², with B = 8π²U for the mean.

| Element and Wyckoff letter | x | y | z | Least U | Middle | Greatest | Mean U | B |
| --- | --- | --- | --- | --- | --- | --- | --- | --- |
| Mg i | 0.7247 | 0.9182 | 0.0909 | 0.0184 | 0.0219 | 0.0299 | 0.0234 | 1.85 |
| Br i | 0.5370 | 0.5594 | 0.2317 | 0.0253 | 0.0370 | 0.0470 | 0.0364 | 2.88 |
| Br i | 0.1732 | 0.0970 | 0.6319 | 0.0206 | 0.0305 | 0.0542 | 0.0351 | 2.77 |
| Br i | 0.0745 | 0.7516 | 0.0173 | 0.0188 | 0.0225 | 0.0314 | 0.0242 | 1.91 |
| Br i | 0.6223 | 0.9162 | 0.8398 | 0.0183 | 0.0205 | 0.0500 | 0.0296 | 2.34 |
| Rb i | 0.0177 | 0.3589 | 0.3031 | 0.0250 | 0.0345 | 0.0477 | 0.0357 | 2.82 |
| Au f | 0.5000 | 0.0000 | 0.5000 | 0.0217 | 0.0331 | 0.0716 | 0.0421 | 3.33 |
| Au h | 0.5000 | 0.5000 | 0.5000 | 0.0235 | 0.0346 | 0.0572 | 0.0384 | 3.04 |

| T (K) | Mean U of Mg | Mean U of Br | Mean U of Rb | Mean U of Au |
| --- | --- | --- | --- | --- |
| 0 | 0.0041 | 0.0029 | 0.0035 | 0.0024 |
| 100 | 0.0090 | 0.0109 | 0.0123 | 0.0136 |
| 200 | 0.0160 | 0.0210 | 0.0240 | 0.0269 |
| 300 | 0.0234 | 0.0313 | 0.0357 | 0.0403 |
| 400 | 0.0309 | 0.0417 | 0.0476 | 0.0537 |
| 600 | 0.0460 | 0.0624 | 0.0712 | 0.0805 |
| 900 | 0.0687 | 0.0936 | 0.1068 | 0.1207 |

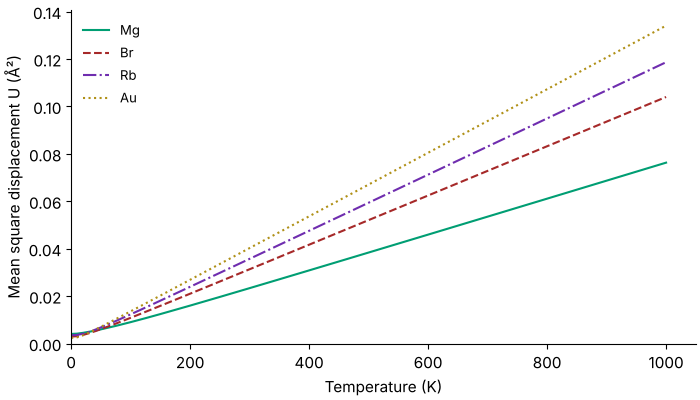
The harmonic mean square displacement along one direction in S10, averaged over directions and over each element's atoms. What remains at 0 K is zero-point motion.

#### The strongest X-ray line, worked through

For 1 2 0, d = 3.1039 Å, so 2θ = 28.74° and sin θ/λ = 0.1611 per Å. Each element's sum is over its atoms in the calculated cell of 14, and holds their phases and thermal factors.

| Element | f (electrons) | Sum, real part | Imaginary part |
| --- | --- | --- | --- |
| Mg | 9.30 | −1.752 | 0.000 |
| Br | 29.56 | −5.728 | 0.000 |
| Rb | 31.16 | −0.167 | 0.000 |
| Au | 70.48 | −1.844 | 0.000 |

Adding f times each sum gives |F| = 320.8 electrons. The line's strength is |F|² times the number of equivalent reflections, 2, times the Lorentz and polarisation factor (1 + cos²2θ)/(sin²θ·cos θ) = 29.6. Neutrons have the same form without the factor 1 + cos²2θ.

#### Lines

From 2θ = 3.1° to 70°, 250 distinct reflections reach 1% of the strongest for X-rays or for neutrons. These are the 150 strongest. Reflections that overlap are listed apart.

| h k l | d (Å) | 2θ (°) | Equivalents | X-ray F (electrons) | X-ray strength (strongest = 100) | Neutron F (fm) | Neutron strength (strongest = 100) |
| --- | --- | --- | --- | --- | --- | --- | --- |
| 0 0 1 | 8.9581 | 9.87 | 2 | 92.9 | 75.7 | 2.3 | 1.0 |
| 0 1 0 | 7.0527 | 12.54 | 2 | 24.7 | 3.3 | 10.5 | 13.4 |
| 1 0 0 | 6.5612 | 13.48 | 2 | 108.4 | 54.7 | 7.4 | 5.8 |
| 0 1 1 | 6.5048 | 13.60 | 2 | 4.0 | 0.1 | 7.0 | 5.1 |
| 1 0 1 | 5.9664 | 14.84 | 2 | 149.8 | 86.1 | 17.5 | 27.0 |
| 0 1 −1 | 4.9089 | 18.06 | 2 | 30.3 | 2.4 | 9.2 | 5.0 |
| 1 −1 0 | 4.8080 | 18.44 | 2 | 43.9 | 4.7 | 11.3 | 7.3 |
| 1 0 −1 | 4.8062 | 18.45 | 2 | 108.2 | 28.8 | 2.7 | 0.4 |
| 1 1 0 | 4.7996 | 18.47 | 2 | 45.9 | 5.2 | 13.6 | 10.6 |
| 0 0 2 | 4.4790 | 19.81 | 2 | 70.9 | 10.6 | 1.8 | 0.2 |
| 0 1 2 | 4.3816 | 20.25 | 2 | 63.2 | 8.1 | 18.4 | 16.2 |
| −1 1 1 | 4.2880 | 20.70 | 2 | 82.0 | 13.0 | 18.8 | 16.3 |
| 1 0 2 | 4.1567 | 21.36 | 2 | 139.4 | 35.3 | 8.9 | 3.4 |
| 0 2 1 | 3.6511 | 24.36 | 2 | 148.9 | 30.6 | 12.1 | 4.9 |
| 0 2 0 | 3.5264 | 25.23 | 2 | 161.0 | 33.2 | 23.6 | 17.4 |
| 0 1 −2 | 3.3746 | 26.39 | 2 | 67.8 | 5.4 | 14.8 | 6.3 |
| 1 0 −2 | 3.3657 | 26.46 | 2 | 4.5 | 0.0 | 11.2 | 3.6 |
| 2 0 1 | 3.3300 | 26.75 | 2 | 67.0 | 5.1 | 5.2 | 0.8 |
| 1 2 1 | 3.3187 | 26.84 | 2 | 214.8 | 51.8 | 29.3 | 23.7 |
| 2 0 0 | 3.2806 | 27.16 | 2 | 227.8 | 56.9 | 29.6 | 23.8 |
| 0 2 2 | 3.2524 | 27.40 | 2 | 93.5 | 9.4 | 30.4 | 24.7 |
| 1 −1 2 | 3.2314 | 27.58 | 2 | 147.2 | 23.0 | 27.4 | 19.8 |
| 2 1 1 | 3.1388 | 28.41 | 2 | 156.0 | 24.2 | 29.8 | 22.1 |
| 1 2 2 | 3.1202 | 28.59 | 2 | 163.0 | 26.1 | 22.1 | 12.0 |
| 1 −2 0 | 3.1084 | 28.70 | 2 | 162.1 | 25.6 | 17.3 | 7.3 |
| 1 2 0 | 3.1039 | 28.74 | 2 | 320.8 | 100.0 | 63.6 | 98.6 |
| −1 2 1 | 3.0759 | 29.01 | 2 | 178.5 | 30.4 | 27.6 | 18.3 |
| 1 1 3 | 3.0719 | 29.04 | 2 | 139.7 | 18.5 | 37.2 | 33.1 |
| 0 2 −1 | 3.0050 | 29.71 | 2 | 189.2 | 32.4 | 28.2 | 18.2 |
| 0 0 3 | 2.9860 | 29.90 | 2 | 62.2 | 3.5 | 0.7 | 0.0 |
| 2 0 2 | 2.9832 | 29.93 | 2 | 59.4 | 3.1 | 6.2 | 0.9 |
| 1 0 3 | 2.9803 | 29.96 | 2 | 329.9 | 96.7 | 66.6 | 100.0 |
| 2 −1 0 | 2.9765 | 30.00 | 2 | 168.8 | 25.3 | 45.0 | 45.6 |
| 2 1 0 | 2.9725 | 30.04 | 2 | 70.1 | 4.4 | 20.3 | 9.2 |
| 2 1 2 | 2.9520 | 30.25 | 2 | 149.7 | 19.5 | 28.8 | 18.3 |
| 2 −1 1 | 2.8981 | 30.83 | 2 | 63.1 | 3.3 | 9.9 | 2.1 |
| 2 0 −1 | 2.8798 | 31.03 | 2 | 136.5 | 15.4 | 19.8 | 8.3 |
| 1 −2 1 | 2.8147 | 31.77 | 2 | 59.7 | 2.8 | 23.3 | 10.9 |
| −2 1 1 | 2.7566 | 32.45 | 2 | 194.8 | 28.4 | 52.1 | 52.6 |
| −1 2 2 | 2.7440 | 32.61 | 2 | 115.5 | 9.9 | 14.0 | 3.8 |
| 0 2 3 | 2.6824 | 33.38 | 2 | 162.5 | 18.6 | 18.9 | 6.6 |
| 1 2 3 | 2.6768 | 33.45 | 2 | 77.5 | 4.2 | 6.3 | 0.7 |
| 1 2 −1 | 2.6563 | 33.71 | 2 | 79.2 | 4.3 | 40.8 | 30.0 |
| 2 1 3 | 2.5571 | 35.06 | 2 | 54.1 | 1.9 | 16.7 | 4.7 |
| 2 2 1 | 2.5563 | 35.08 | 2 | 88.9 | 5.0 | 10.2 | 1.8 |
| 1 0 −3 | 2.5143 | 35.68 | 2 | 258.8 | 40.8 | 41.1 | 27.5 |
| 0 1 −3 | 2.5074 | 35.78 | 2 | 68.0 | 2.8 | 20.1 | 6.6 |
| 0 2 −2 | 2.4545 | 36.58 | 2 | 144.9 | 12.1 | 16.4 | 4.2 |
| 2 2 0 | 2.3998 | 37.44 | 2 | 99.3 | 5.4 | 7.4 | 0.8 |
| 1 −2 2 | 2.3982 | 37.47 | 2 | 106.3 | 6.2 | 5.7 | 0.5 |
| 1 1 4 | 2.3792 | 37.78 | 2 | 110.0 | 6.5 | 34.0 | 17.0 |
| 0 3 2 | 2.3756 | 37.84 | 2 | 77.7 | 3.2 | 13.6 | 2.7 |
| 1 3 1 | 2.3411 | 38.42 | 2 | 81.0 | 3.4 | 25.0 | 8.9 |
| −2 2 1 | 2.3387 | 38.46 | 2 | 206.0 | 21.9 | 43.0 | 26.2 |
| 0 1 4 | 2.3328 | 38.56 | 2 | 113.6 | 6.6 | 30.0 | 12.7 |
| 2 2 3 | 2.3150 | 38.87 | 2 | 216.1 | 23.5 | 44.3 | 27.3 |
| 2 −2 1 | 2.3054 | 39.04 | 2 | 150.6 | 11.3 | 24.6 | 8.4 |
| 3 0 1 | 2.2432 | 40.17 | 2 | 124.7 | 7.3 | 15.6 | 3.2 |
| 0 0 4 | 2.2395 | 40.24 | 2 | 124.6 | 7.3 | 11.7 | 1.8 |
| 1 −3 0 | 2.2144 | 40.71 | 2 | 181.4 | 15.0 | 51.1 | 33.5 |
| 1 3 0 | 2.2119 | 40.76 | 2 | 58.2 | 1.5 | 21.3 | 5.8 |
| 1 1 −3 | 2.2078 | 40.84 | 2 | 77.4 | 2.7 | 23.7 | 7.1 |
| 0 2 4 | 2.1908 | 41.17 | 2 | 166.4 | 12.3 | 29.3 | 10.8 |
| 3 0 0 | 2.1871 | 41.24 | 2 | 100.8 | 4.5 | 7.6 | 0.7 |
| 3 0 2 | 2.1652 | 41.68 | 2 | 145.4 | 9.1 | 25.5 | 8.0 |
| 2 2 −1 | 2.1361 | 42.28 | 2 | 96.4 | 3.9 | 6.8 | 0.6 |
| 2 −2 2 | 2.0933 | 43.18 | 2 | 94.6 | 3.6 | 11.3 | 1.5 |
| 2 0 4 | 2.0784 | 43.51 | 2 | 164.9 | 10.7 | 29.7 | 10.1 |
| −1 1 4 | 2.0528 | 44.08 | 2 | 91.0 | 3.2 | 28.7 | 9.2 |
| 2 2 4 | 2.0380 | 44.42 | 2 | 163.5 | 10.0 | 24.3 | 6.5 |
| 3 0 −1 | 2.0231 | 44.76 | 2 | 180.9 | 12.0 | 37.2 | 15.0 |
| 0 2 −3 | 2.0155 | 44.94 | 2 | 218.5 | 17.4 | 47.5 | 24.3 |
| 1 −2 3 | 2.0144 | 44.96 | 2 | 141.4 | 7.3 | 25.2 | 6.8 |
| 2 0 −3 | 1.9973 | 45.37 | 2 | 114.4 | 4.7 | 12.0 | 1.5 |
| 3 −1 2 | 1.9958 | 45.41 | 2 | 161.7 | 9.3 | 48.7 | 25.1 |
| 1 0 −4 | 1.9881 | 45.59 | 2 | 122.8 | 5.3 | 20.5 | 4.4 |
| 0 1 −4 | 1.9795 | 45.80 | 2 | 114.6 | 4.6 | 36.2 | 13.6 |
| 3 2 2 | 1.9670 | 46.11 | 2 | 100.5 | 3.5 | 9.3 | 0.9 |
| −1 3 3 | 1.9668 | 46.11 | 2 | 77.4 | 2.1 | 18.7 | 3.6 |
| 2 3 3 | 1.9594 | 46.30 | 2 | 138.9 | 6.6 | 42.6 | 18.6 |
| 3 2 1 | 1.9547 | 46.42 | 2 | 130.7 | 5.8 | 23.9 | 5.8 |
| −1 2 4 | 1.9543 | 46.43 | 2 | 240.9 | 19.7 | 55.6 | 31.5 |
| 3 1 −1 | 1.9118 | 47.52 | 2 | 210.1 | 14.2 | 62.5 | 38.2 |
| −2 2 3 | 1.8994 | 47.85 | 2 | 146.3 | 6.8 | 28.2 | 7.7 |
| 3 −2 0 | 1.8601 | 48.93 | 2 | 144.4 | 6.3 | 28.3 | 7.5 |
| 3 2 0 | 1.8572 | 49.01 | 2 | 119.0 | 4.2 | 11.3 | 1.2 |
| 1 2 −3 | 1.8495 | 49.23 | 2 | 113.4 | 3.8 | 13.9 | 1.8 |
| 3 −2 1 | 1.8363 | 49.60 | 2 | 110.1 | 3.5 | 11.1 | 1.1 |
| 3 −1 3 | 1.8273 | 49.87 | 2 | 154.7 | 6.9 | 47.6 | 20.5 |
| 0 4 2 | 1.8256 | 49.92 | 2 | 121.9 | 4.3 | 23.7 | 5.1 |
| 0 2 5 | 1.8178 | 50.14 | 2 | 118.5 | 4.0 | 19.6 | 3.4 |
| 2 3 4 | 1.8086 | 50.42 | 2 | 89.0 | 2.2 | 29.9 | 7.9 |
| −3 2 1 | 1.8065 | 50.48 | 2 | 120.6 | 4.1 | 19.4 | 3.3 |
| 1 4 1 | 1.7836 | 51.17 | 2 | 191.6 | 10.0 | 34.2 | 10.1 |
| 3 0 4 | 1.7754 | 51.43 | 2 | 117.9 | 3.7 | 23.4 | 4.7 |
| 2 2 5 | 1.7682 | 51.65 | 2 | 146.6 | 5.7 | 26.5 | 6.0 |
| 2 0 5 | 1.7449 | 52.40 | 2 | 200.8 | 10.4 | 36.3 | 10.9 |
| −1 4 1 | 1.7436 | 52.44 | 2 | 208.8 | 11.2 | 51.1 | 21.7 |
| 3 1 −2 | 1.7082 | 53.61 | 2 | 60.6 | 0.9 | 21.6 | 3.8 |
| 1 −2 4 | 1.7051 | 53.71 | 2 | 203.4 | 10.1 | 42.6 | 14.5 |
| 1 3 5 | 1.7051 | 53.71 | 2 | 137.8 | 4.6 | 34.5 | 9.5 |
| 1 4 0 | 1.7020 | 53.82 | 2 | 135.9 | 4.5 | 29.0 | 6.7 |
| −2 3 3 | 1.6885 | 54.29 | 2 | 99.8 | 2.4 | 23.0 | 4.2 |
| 0 2 −4 | 1.6873 | 54.33 | 2 | 37.1 | 0.3 | 30.9 | 7.5 |
| 2 0 −4 | 1.6829 | 54.48 | 2 | 230.5 | 12.5 | 54.9 | 23.5 |
| 3 3 1 | 1.6818 | 54.52 | 2 | 173.0 | 7.0 | 43.3 | 14.6 |
| 4 0 1 | 1.6814 | 54.53 | 2 | 186.7 | 8.2 | 32.6 | 8.3 |
| −2 2 4 | 1.6626 | 55.20 | 2 | 131.6 | 4.0 | 23.7 | 4.3 |
| 2 4 2 | 1.6594 | 55.32 | 2 | 142.0 | 4.6 | 25.3 | 4.9 |
| 4 1 2 | 1.6592 | 55.33 | 2 | 170.3 | 6.6 | 54.2 | 22.4 |
| 2 4 3 | 1.6339 | 56.25 | 2 | 128.1 | 3.6 | 27.8 | 5.7 |
| 2 4 1 | 1.6293 | 56.43 | 2 | 120.1 | 3.1 | 19.8 | 2.9 |
| 0 4 4 | 1.6262 | 56.55 | 2 | 183.5 | 7.3 | 45.8 | 15.5 |
| −3 1 3 | 1.6165 | 56.92 | 2 | 106.7 | 2.4 | 25.2 | 4.6 |
| 2 2 −3 | 1.6117 | 57.10 | 2 | 189.6 | 7.6 | 34.1 | 8.4 |
| 3 −3 0 | 1.6027 | 57.45 | 2 | 138.1 | 4.0 | 34.0 | 8.3 |
| 3 0 −3 | 1.6021 | 57.48 | 2 | 127.3 | 3.4 | 26.5 | 5.0 |
| 4 −1 0 | 1.5983 | 57.63 | 2 | 131.5 | 3.6 | 31.9 | 7.3 |
| 2 −1 5 | 1.5950 | 57.76 | 2 | 100.0 | 2.1 | 23.4 | 3.9 |
| 3 2 5 | 1.5848 | 58.16 | 2 | 166.9 | 5.7 | 29.3 | 6.0 |
| 3 −3 1 | 1.5698 | 58.77 | 2 | 87.7 | 1.5 | 21.3 | 3.1 |
| 4 2 2 | 1.5694 | 58.79 | 2 | 146.6 | 4.3 | 33.2 | 7.6 |
| 2 3 −2 | 1.5653 | 58.96 | 2 | 102.0 | 2.0 | 23.8 | 3.9 |
| 2 1 −4 | 1.5635 | 59.03 | 2 | 80.8 | 1.3 | 28.9 | 5.8 |
| 0 1 6 | 1.5521 | 59.51 | 2 | 131.5 | 3.3 | 32.2 | 7.1 |
| 2 1 6 | 1.5486 | 59.66 | 2 | 110.2 | 2.3 | 36.1 | 8.8 |
| −1 3 5 | 1.5440 | 59.86 | 2 | 78.4 | 1.2 | 28.8 | 5.6 |
| 2 −3 3 | 1.5424 | 59.92 | 2 | 178.0 | 6.0 | 56.6 | 21.6 |
| −1 4 4 | 1.5224 | 60.79 | 2 | 116.4 | 2.5 | 24.9 | 4.1 |
| 1 1 −5 | 1.5117 | 61.27 | 2 | 69.4 | 0.9 | 22.3 | 3.2 |
| 1 4 5 | 1.5074 | 61.46 | 2 | 118.8 | 2.5 | 26.4 | 4.5 |
| 0 4 −2 | 1.5025 | 61.69 | 2 | 182.1 | 5.9 | 36.1 | 8.4 |
| 0 0 6 | 1.4930 | 62.12 | 2 | 140.6 | 3.5 | 22.2 | 3.1 |
| 2 0 6 | 1.4902 | 62.25 | 2 | 103.7 | 1.9 | 22.2 | 3.1 |
| 4 2 4 | 1.4760 | 62.92 | 2 | 114.2 | 2.2 | 24.9 | 3.9 |
| 3 −2 4 | 1.4607 | 63.65 | 2 | 143.6 | 3.4 | 31.9 | 6.3 |
| −4 2 1 | 1.4487 | 64.24 | 2 | 19.1 | 0.1 | 23.5 | 3.4 |
| 2 4 −1 | 1.4455 | 64.40 | 2 | 53.0 | 0.5 | 34.4 | 7.2 |
| 3 2 6 | 1.4220 | 65.60 | 2 | 114.9 | 2.1 | 26.7 | 4.2 |
| 1 −1 6 | 1.4144 | 66.00 | 2 | 72.6 | 0.8 | 25.0 | 3.6 |
| 2 −4 2 | 1.4074 | 66.37 | 2 | 97.9 | 1.5 | 23.6 | 3.2 |
| 4 2 −1 | 1.3956 | 67.00 | 2 | 111.5 | 1.9 | 23.4 | 3.1 |
| 0 5 4 | 1.3823 | 67.73 | 2 | 107.0 | 1.7 | 38.1 | 8.2 |
| 3 2 −3 | 1.3813 | 67.79 | 2 | 145.6 | 3.1 | 30.2 | 5.1 |
| 4 0 5 | 1.3720 | 68.31 | 2 | 139.3 | 2.8 | 33.4 | 6.2 |
| 0 4 −3 | 1.3596 | 69.02 | 2 | 125.6 | 2.2 | 30.7 | 5.2 |
| 1 3 −4 | 1.3591 | 69.05 | 2 | 83.2 | 1.0 | 29.1 | 4.7 |
| 3 3 6 | 1.3587 | 69.08 | 2 | 72.6 | 0.7 | 26.8 | 3.9 |
| 3 4 5 | 1.3477 | 69.72 | 2 | 134.7 | 2.5 | 28.8 | 4.5 |
| 2 2 7 | 1.3450 | 69.88 | 2 | 38.4 | 0.2 | 29.4 | 4.7 |

### Limits

As a test, six supercells were drawn from the harmonic phonons' own distribution of displacements, with zero-point motion. This is the rms force that the harmonic constants miss in them, as a share of the whole, at the first of 100, 300 and 600 K where it passes 40%. A large share need not shift an element's mean frequency much.

| T (K) | All atoms of S10 | Mg | Br | Rb | Au |
| --- | --- | --- | --- | --- | --- |
| 300 | 35% | 38% | 34% | 45% | 30% |
| 600 | 45% | 47% | 45% | 55% | 40% |

Texture, absorption, anomalous scattering and diffuse scattering are left out. In S10 45% of the rms force at 600 K isn't harmonic, so its values at that temperature and above are rough. For Rb in S10 45% of the rms force isn't harmonic at 300 K, so that element's motion is rough from there. No separate long-range electric term is added to the phonons, so the splitting of longitudinal from transverse optical modes is missing at Γ and rough near it.

## Local structure and the atoms' vibrations of polymorph S10

The phonons here are calculated in the learned interatomic potential that was used for the structure search.

Total scattering and X-ray absorption fine structure see distances between atoms, blurred by vibration. Neighbours tend to move together, so the blur is less than their separate motions would give. For two atoms joined by the unit vector d, the mean square relative displacement is σ² = d·U₁·d + d·U₂·d − 2⟨(d·u₁)(d·u₂)⟩, where U is an atom's own mean square displacement and the last term is summed over all the phonons with their phases.

### Polymorph S10

The phonons are the learned potential's, from a supercell of 182 atoms and a mesh of 12×12×8 wave vectors. Distances are those of its static structure, with no thermal expansion.

#### Near contacts

Each row is a set of contacts that symmetry makes equal, in the first shell of its two elements. Two elements are listed if their shortest distance is within 1.25 times the larger of their nearest-neighbour distances. A shell ends at the widest gap in their distances that begins within 1.35 times the shortest. σ² is in Å². The last column is the share of the two atoms' separate motion at 300 K that their moving together removes.

| Pair | Length (Å) | In the primitive cell | σ² at 20 K | σ² at 100 K | σ² at 200 K | σ² at 300 K | σ² at 450 K | σ² at 600 K | Correlation |
| --- | --- | --- | --- | --- | --- | --- | --- | --- | --- |
| Mg–Br | 2.573 | 2 | 0.0036 | 0.0041 | 0.0057 | 0.0077 | 0.0110 | 0.0144 | 80% |
| Mg–Br | 2.602 | 2 | 0.0038 | 0.0044 | 0.0064 | 0.0087 | 0.0125 | 0.0164 | 78% |
| Mg–Br | 2.614 | 2 | 0.0042 | 0.0048 | 0.0070 | 0.0096 | 0.0138 | 0.0182 | 78% |
| Mg–Br | 2.643 | 2 | 0.0045 | 0.0053 | 0.0078 | 0.0108 | 0.0156 | 0.0205 | 79% |
| Mg–Br | 2.787 | 2 | 0.0056 | 0.0080 | 0.0132 | 0.0189 | 0.0277 | 0.0367 | 65% |
| Mg–Br | 2.818 | 2 | 0.0058 | 0.0085 | 0.0142 | 0.0204 | 0.0300 | 0.0397 | 54% |
| Rb–Br | 3.300 | 2 | 0.0039 | 0.0066 | 0.0118 | 0.0173 | 0.0257 | 0.0341 | 65% |
| Rb–Br | 3.311 | 2 | 0.0041 | 0.0074 | 0.0135 | 0.0198 | 0.0294 | 0.0391 | 62% |
| Rb–Br | 3.449 | 2 | 0.0050 | 0.0102 | 0.0191 | 0.0282 | 0.0420 | 0.0559 | 63% |
| Rb–Br | 3.500 | 2 | 0.0050 | 0.0102 | 0.0190 | 0.0281 | 0.0418 | 0.0557 | 47% |
| Rb–Br | 3.504 | 2 | 0.0057 | 0.0124 | 0.0233 | 0.0346 | 0.0516 | 0.0686 | 49% |
| Rb–Br | 3.561 | 2 | 0.0060 | 0.0137 | 0.0259 | 0.0384 | 0.0574 | 0.0764 | 49% |
| Rb–Br | 3.676 | 2 | 0.0072 | 0.0191 | 0.0367 | 0.0547 | 0.0818 | 0.1089 | 29% |
| Au–Br | 2.400 | 2 | 0.0013 | 0.0014 | 0.0019 | 0.0026 | 0.0037 | 0.0049 | 97% |
| Au–Br | 2.414 | 2 | 0.0013 | 0.0015 | 0.0021 | 0.0029 | 0.0041 | 0.0054 | 97% |
| Rb–Au | 3.891 | 2 | 0.0060 | 0.0175 | 0.0341 | 0.0508 | 0.0760 | 0.1013 | 33% |
| Rb–Au | 4.210 | 2 | 0.0062 | 0.0185 | 0.0360 | 0.0537 | 0.0803 | 0.1070 | 31% |
| Rb–Au | 4.358 | 2 | 0.0073 | 0.0236 | 0.0462 | 0.0691 | 0.1034 | 0.1378 | 17% |
| Rb–Au | 4.381 | 2 | 0.0063 | 0.0194 | 0.0378 | 0.0564 | 0.0844 | 0.1125 | 30% |

Where a shell is narrow, a measurement sees its thermal σ² and the static variance of its lengths added together. By kind, and split at any gap of over 0.2 Å, these are:

| Pair | Contacts in the primitive cell | Mean length (Å) | Static variance (Å²) | Thermal σ² at 20 K (Å²) | At 300 K | Range of lengths (Å) | Range of σ² at 300 K |
| --- | --- | --- | --- | --- | --- | --- | --- |
| Mg–Br | 12 | 2.673 | 0.0089 | 0.0046 | 0.0127 | 2.573 to 2.818 | 0.0077 to 0.0204 |
| Rb–Br | 14 | 3.472 | 0.0153 | 0.0053 | 0.0316 | 3.300 to 3.676 | 0.0173 to 0.0547 |
| Au–Br | 4 | 2.407 | 0.0000 | 0.0013 | 0.0027 | 2.400 to 2.414 | 0.0026 to 0.0029 |
| Rb–Au from 3.89 Å | 2 | 3.891 | 0.0000 | 0.0060 | 0.0508 | 3.891 to 3.891 | 0.0508 to 0.0508 |
| Rb–Au from 4.21 Å | 6 | 4.316 | 0.0057 | 0.0066 | 0.0597 | 4.210 to 4.381 | 0.0537 to 0.0691 |

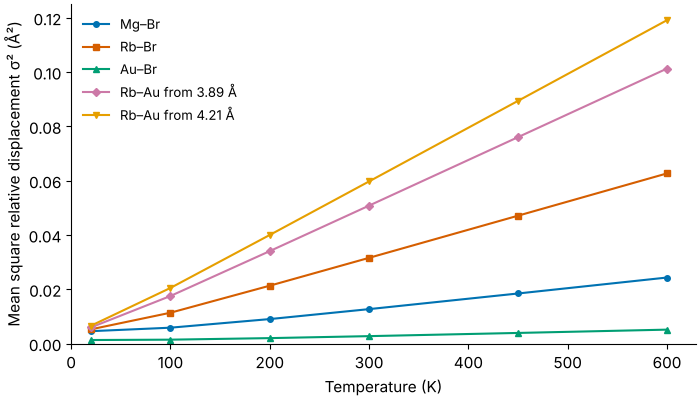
The mean σ² of each kind of near contact in S10. A stiff bond has a small value that rises slowly.

#### Pair distribution

Every pair within 13.5 Å adds a Gaussian of variance σ² at its distance. With ρᵢⱼ(r) the pairs of two elements per Å and per atom, each counted from both of its atoms, ρ the atoms per Å³ and w an element's weight, G(r) = Σ wᵢ·wⱼ·ρᵢⱼ(r)/(⟨w⟩²·r) − 4πr·ρ. Here ρ = 1/30.887. For X-rays w is taken as the atomic number, and for neutrons it is the natural element's scattering length in pymatgen's table. At 300 K, in 1/Å²:

| r (Å) | X-rays | neutrons |
| --- | --- | --- |
| 1.20 | −0.49 | −0.49 |
| 1.30 | −0.53 | −0.53 |
| 1.40 | −0.57 | −0.57 |
| 1.50 | −0.61 | −0.61 |
| 1.60 | −0.65 | −0.65 |
| 1.70 | −0.69 | −0.69 |
| 1.80 | −0.73 | −0.73 |
| 1.90 | −0.77 | −0.77 |
| 2.00 | −0.81 | −0.81 |
| 2.10 | −0.85 | −0.85 |
| 2.20 | −0.89 | −0.89 |
| 2.30 | −0.48 | −0.65 |
| 2.40 | 2.45 | 1.22 |
| 2.50 | −0.01 | 0.29 |
| 2.60 | −0.48 | 0.54 |
| 2.70 | −0.65 | 0.13 |
| 2.80 | −0.88 | −0.46 |
| 2.90 | −1.00 | −0.78 |
| 3.00 | −1.00 | −0.95 |
| 3.10 | −0.78 | −0.84 |
| 3.20 | −0.27 | −0.40 |
| 3.30 | 0.32 | 0.11 |
| 3.40 | 0.72 | 0.45 |
| 3.50 | 0.99 | 0.75 |
| 3.60 | 1.27 | 1.17 |
| 3.70 | 1.47 | 1.53 |
| 3.80 | 1.48 | 1.59 |
| 3.90 | 1.23 | 1.25 |
| 4.00 | 0.82 | 0.72 |
| 4.10 | 0.43 | 0.25 |
| 4.20 | 0.16 | −0.06 |
| 4.30 | −0.04 | −0.26 |
| 4.40 | −0.21 | −0.35 |
| 4.50 | −0.35 | −0.35 |
| 4.60 | −0.45 | −0.32 |
| 4.70 | −0.46 | −0.25 |
| 4.80 | −0.31 | −0.12 |
| 4.90 | −0.44 | −0.40 |
| 5.00 | −0.49 | −0.59 |
| 5.10 | −0.39 | −0.53 |
| 5.20 | −0.37 | −0.47 |
| 5.30 | −0.46 | −0.50 |
| 5.40 | −0.59 | −0.56 |
| 5.50 | −0.75 | −0.67 |
| 5.60 | −0.87 | −0.76 |
| 5.70 | −0.86 | −0.68 |
| 5.80 | −0.69 | −0.43 |
| 5.90 | −0.49 | −0.16 |
| 6.00 | −0.39 | −0.03 |
| 6.10 | −0.39 | −0.05 |
| 6.20 | −0.32 | −0.05 |
| 6.30 | −0.07 | 0.10 |
| 6.40 | 0.37 | 0.46 |
| 6.50 | 0.88 | 0.90 |
| 6.60 | 1.26 | 1.23 |
| 6.70 | 1.39 | 1.29 |
| 6.80 | 1.27 | 1.10 |
| 6.90 | 1.02 | 0.83 |
| 7.00 | 0.75 | 0.59 |
| 7.10 | 0.51 | 0.40 |
| 7.20 | 0.33 | 0.24 |
| 7.30 | 0.22 | 0.10 |
| 7.40 | 0.19 | 0.01 |
| 7.50 | 0.20 | −0.06 |
| 7.60 | 0.16 | −0.15 |
| 7.70 | 0.00 | −0.31 |
| 7.80 | −0.29 | −0.52 |
| 7.90 | −0.60 | −0.70 |
| 8.00 | −0.78 | −0.75 |

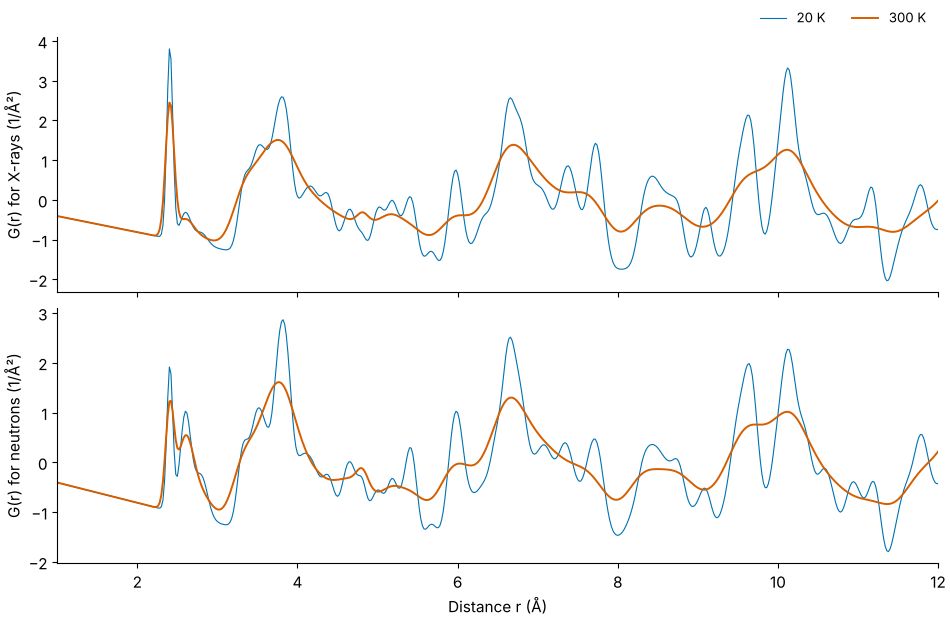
The reduced pair distribution function of S10 at 20 and 300 K, weighted for X-rays and for neutrons. The peaks' widths come from harmonic vibration alone, with no instrument's blur.

#### Kinetic energies and isotopes

An atom's kinetic energy K is half of its share of every mode's energy, and its mean force constant is its mass times its mean square angular frequency. K exceeds the classical 3kT/2 by an amount that, when hot, goes as the force constant over the mass, so among one element's sites the stiffest draws the heavy isotopes most. Modes too soft to count elsewhere are given their classical energy here. For a nominal isotope one unit heavier than the element's mean mass m, whether or not it has one, ln β = (K/kT − 3/2)/(m + 1), to first order in the mass. For the first site below at 300 K that is (42.679/25.852 − 1.5)/(24.30 + 1) = 5.96×10⁻³. Between two phases at equilibrium the difference of their 1000 ln β is the vibrational part of the fractionation, per thousand. In the heaviest elements the nucleus's size matters more.

| Element | Atoms | Nearest neighbour (Å) | K at 20 K (meV) | K at 300 K | K at 600 K | Force constant (N/m) | 1000 ln β at 300 K | At 600 K |
| --- | --- | --- | --- | --- | --- | --- | --- | --- |
| Mg | 2 | 2.573 | 20.617 | 42.679 | 79.543 | 77 | 5.96 | 1.52 |
| Br | 2 | 2.400 | 10.640 | 40.089 | 78.219 | 84 | 0.63 | 0.16 |
| Br | 2 | 2.414 | 10.808 | 40.057 | 78.202 | 82 | 0.61 | 0.15 |
| Br | 2 | 2.602 | 9.774 | 39.747 | 78.044 | 62 | 0.46 | 0.12 |
| Br | 2 | 2.573 | 9.495 | 39.756 | 78.050 | 63 | 0.47 | 0.12 |
| Rb | 2 | 3.300 | 6.501 | 39.169 | 77.752 | 27 | 0.18 | 0.04 |
| Au | 1 | 2.414 | 6.846 | 39.502 | 77.923 | 115 | 0.14 | 0.04 |
| Au | 1 | 2.400 | 7.097 | 39.568 | 77.957 | 126 | 0.15 | 0.04 |

### Limits

As a test, six supercells were drawn from the harmonic phonons' own distribution of displacements, with zero-point motion. This is the rms force that the harmonic constants miss in them, as a share of the whole, at the first of 100, 300 and 600 K where it passes 40%. A large share need not shift an element's mean frequency much.

| T (K) | All atoms of S10 | Mg | Br | Rb | Au |
| --- | --- | --- | --- | --- | --- |
| 300 | 35% | 38% | 34% | 45% | 30% |
| 600 | 45% | 47% | 45% | 55% | 40% |

The motion is harmonic, so the peaks are symmetric. These values have no error bar of their own. In S10 45% of the rms force at 600 K isn't harmonic, so its values at that temperature and above are rough. For Rb in S10 45% of the rms force isn't harmonic at 300 K, so that element's motion is rough from there. No separate long-range electric term is added to the phonons, so the splitting of longitudinal from transverse optical modes is missing at Γ and rough near it.
